# Simulated properties of Rb2Sr2AsN, polymorph S1

The nominal charges in Rb2Sr2AsN are Rb +1, Sr +2, As -3 and N -3. A structure search gave the polymorphs and their orderings their names. “The learned potential” is the interatomic potential of that search. Our DFT code, like VASP, is a plane-wave DFT code. These logs supplement a report on the compound, whose other calculations supply the inputs that aren't derived here.

S1, an ordered state, as relaxed in r²SCAN+rVV10 with no U, in fractional coordinates:
C2/m; a 12.730, b 5.207, c 12.984, α 90.0, β 109.5, γ 90.0
Rb 4i 0.654 0.000 0.241
Rb 4i 0.863 0.000 0.041
Sr 4i 0.184 0.500 0.543
Sr 4i 0.041 0.000 0.640
As 4i 0.854 0.500 0.216
N 4i 0.143 0.000 0.505
Rb has 3 or 4 As/N at 3.45–3.73 Å; Sr has 4 As/N at 2.47–3.32 Å.
By those neighbours, the Rb polyhedra share corners and edges with one another and form sheets; the Sr polyhedra share corners and edges with one another and form sheets. All the bonds between cations and anions together form a three-dimensional network.

A calculation below may use another cell or other axes, or relax the structure again.

## Charges and bonding of Rb2Sr2AsN in polymorph S1

It is one ordered structure, in space group C2/m.

Bader's analysis divides space at the surfaces across which the electron density has no gradient, so that each nucleus has a basin. The basins were found in the density of all electrons, rebuilt from the projector-augmented waves, with the weights of Yu and Trinkle in critic2. The smooth valence density was then added up in them, since a grid can't resolve the cusps at the nuclei.

The cell has 12 atoms, and these vectors in Å, which fix the axes x, y and z and all fractional coordinates: a₁ = (0.0000, -5.2074, 0.0000); a₂ = (-6.3652, 2.6037, 0.0178); a₃ = (-2.0666, 2.6037, -12.2340). The density is that of r²SCAN+rVV10 in VASP at 600 eV, on a 5×4×2 mesh of k-points, and is tabulated on a grid of 80×100×192 points.

```
       N       E                     dE             d eps       ncg     rms          rms(c)
DAV:   1    -0.197051197534E+03   -0.19705E+03   -0.10350E+01  3784   0.129E+01    0.365E+01
DAV:   2    -0.196439178237E+03    0.61202E+00   -0.65413E+00  5515   0.945E+00    0.131E+01
DAV:   3    -0.196438749675E+03    0.42856E-03   -0.24245E+00  4544   0.504E+00    0.108E+01
DAV:   4    -0.196354151364E+03    0.84598E-01   -0.31829E-01  4904   0.225E+00    0.796E+00
DAV:   5    -0.196354847405E+03   -0.69604E-03   -0.32980E-02  4920   0.599E-01    0.786E+00
DAV:   6    -0.196377872762E+03   -0.23025E-01   -0.27981E-02  4792   0.642E-01    0.614E+00
DAV:   7    -0.196340963125E+03    0.36910E-01   -0.15218E-01  4976   0.130E+00    0.851E+00
DAV:   8    -0.196338140319E+03    0.28228E-02   -0.29962E-02  4528   0.543E-01    0.319E+00
DAV:   9    -0.196338102612E+03    0.37707E-04   -0.20582E-03  5096   0.186E-01    0.147E+00
DAV:  10    -0.196338076680E+03    0.25932E-04   -0.44226E-04  5200   0.874E-02    0.127E-01
DAV:  11    -0.196338056941E+03    0.19739E-04   -0.50798E-05  3792   0.288E-02    0.321E-01
DAV:  12    -0.196338037436E+03    0.19505E-04   -0.92606E-05  3432   0.397E-02    0.977E-02
DAV:  13    -0.196338038738E+03   -0.13018E-05   -0.12547E-05  2864   0.160E-02
   1 F= -.19633804E+03 E0= -.19633804E+03  d E =-.302220E-07
```

This is critic2's table, with the atoms in order of atomic number. Volumes are in bohr³, each of 0.14818 Å³. The last column has the valence electrons in each basin, and the columns cp, ncp and mult, which label the sites, aren't used. Nor are Pop and Lap, the sums of the whole density and its Laplacian, which the cusps spoil.

```
* Integrated atomic properties
# Integrable properties 1 to 4
# Id   cp   ncp   Name  Z   mult     Volume            Pop             Lap          electrons
  1    1    1      N    7   --   1.73590807E+02  8.99198204E+00 -1.49076370E+00  6.99263452E+00
  2    2    1      N    7   --   1.73590807E+02  8.99198204E+00 -1.49076370E+00  6.99263452E+00
  3    3    2      As   33  --   4.00874154E+02  3.39421231E+01  7.85199426E-01  1.69977692E+01
  4    4    2      As   33  --   4.00874154E+02  3.39421231E+01  7.85199426E-01  1.69977692E+01
  5    5    3      Rb   37  --   2.40833417E+02  3.52638134E+01 -5.14465209E-01  8.33968543E+00
  6    6    3      Rb   37  --   2.40833417E+02  3.52638134E+01 -5.14465209E-01  8.33968543E+00
  7    7    4      Rb   37  --   2.51157007E+02  3.50141835E+01 -8.81533614E-02  8.34486231E+00
  8    8    4      Rb   37  --   2.51157007E+02  3.50141835E+01 -8.81533614E-02  8.34486231E+00
  9    9    5      Sr   38  --   1.48911444E+02  3.51513935E+01  1.15769304E+00  8.64458498E+00
  10   10   5      Sr   38  --   1.48911444E+02  3.51513935E+01  1.15769304E+00  8.64458498E+00
  11   11   6      Sr   38  --   1.53530296E+02  3.73512231E+01  1.50489801E-01  8.68046344E+00
  12   12   6      Sr   38  --   1.53530296E+02  3.73512231E+01  1.50489801E-01  8.68046344E+00
------------------------------------------------------------------------------------------------
  Sum                            2.73779425E+03  3.71429437E+02 -5.45624657E-12  1.16000000E+02
```

critic2 took 5.5 s, reading the grids included, with 16 threads (AMD EPYC).

The basins hold 116.000 of the cell's 116 valence electrons, and fill 405.70 of its 405.70 Å³. An atom's charge is the valence count that the calculation gives it, less the electrons N in its basin. Its radius is that of a sphere of the basin's volume.

| Site | Atoms | Fractional position | Valence | N | Charge (e) | Volume (Å³) | Radius (Å) |
| --- | --- | --- | --- | --- | --- | --- | --- |
| Rb1 | 2 | 0.346 0.932 0.759 | 9 | 8.340 | +0.660 | 35.69 | 2.04 |
| Rb2 | 2 | 0.137 0.315 0.959 | 9 | 8.345 | +0.655 | 37.22 | 2.07 |
| Sr1 | 2 | 0.316 0.176 0.457 | 10 | 8.645 | +1.355 | 22.07 | 1.74 |
| Sr2 | 2 | 0.959 0.558 0.360 | 10 | 8.681 | +1.319 | 22.75 | 1.76 |
| As | 2 | 0.646 0.509 0.784 | 15 | 16.998 | -1.998 | 59.40 | 2.42 |
| N | 2 | 0.857 0.218 0.495 | 5 | 6.993 | -1.993 | 25.72 | 1.83 |

For an error bar the charges were found again in r²SCAN with lighter settings: 500 eV, a 3×2×1 mesh, a grid of 64×90×150 points and no rVV10.

```
* Integrated atomic properties
# Integrable properties 1 to 4
# Id   cp   ncp   Name  Z   mult     Volume            Pop             Lap          electrons
  1    1    1      N    7   --   1.73642983E+02  8.97606205E+00 -3.80272043E+00  6.98992064E+00
  2    2    1      N    7   --   1.73642983E+02  8.97606205E+00 -3.80272043E+00  6.98992064E+00
  3    3    2      As   33  --   4.01437742E+02  3.34122928E+01 -8.04140822E-01  1.70192014E+01
  4    4    2      As   33  --   4.01437742E+02  3.34122928E+01 -8.04140819E-01  1.70192014E+01
  5    5    3      Rb   37  --   2.41752449E+02  4.04073134E+01  2.19229971E+00  8.33368580E+00
  6    6    3      Rb   37  --   2.41752449E+02  4.04073134E+01  2.19229971E+00  8.33368580E+00
  7    7    4      Rb   37  --   2.50117777E+02  3.51875018E+01 -2.93972925E-01  8.33701831E+00
  8    8    4      Rb   37  --   2.50117777E+02  3.51875018E+01 -2.93972925E-01  8.33701831E+00
  9    9    5      Sr   38  --   1.49037058E+02  3.49689476E+01  2.60367067E+00  8.64347542E+00
  10   10   5      Sr   38  --   1.49037058E+02  3.49689476E+01  2.60367067E+00  8.64347542E+00
  11   11   6      Sr   38  --   1.52909117E+02  3.65597569E+01  1.04863798E-01  8.67669669E+00
  12   12   6      Sr   38  --   1.52909117E+02  3.65597569E+01  1.04863798E-01  8.67669669E+00
------------------------------------------------------------------------------------------------
  Sum                            2.73779425E+03  3.79023749E+02 -1.47015317E-11  1.15999997E+02
```

critic2 took 3.4 s, reading the grids included, with 16 threads (AMD EPYC).

Then they were found with those settings in the hybrid HSE06.

```
       N       E                     dE             d eps       ncg     rms          rms(c)
DAV:   1    -0.783724070783E+02   -0.78372E+02   -0.37775E+00   560   0.116E+01    0.146E+01
DAV:   2    -0.783949008955E+02   -0.22494E-01   -0.17950E-01   876   0.178E+00    0.187E+01
DAV:   3    -0.783905607083E+02    0.43402E-02   -0.14117E-02   708   0.456E-01    0.149E+01
DAV:   4    -0.783865141759E+02    0.40465E-02   -0.39402E-03   508   0.285E-01    0.113E+01
DAV:   5    -0.783847698623E+02    0.17443E-02   -0.32168E-03   500   0.234E-01    0.857E+00
DAV:   6    -0.783839474343E+02    0.82243E-03   -0.74888E-04   440   0.164E-01    0.639E+00
DAV:   7    -0.783834115236E+02    0.53591E-03   -0.22949E-04   340   0.140E-01    0.479E+00
DAV:   8    -0.783831225608E+02    0.28896E-03   -0.23694E-04   328   0.110E-01    0.355E+00
DAV:   9    -0.783829777041E+02    0.14486E-03   -0.15058E-04   336   0.994E-02    0.264E+00
DAV:  10    -0.783829008843E+02    0.76820E-04   -0.11376E-04   332   0.913E-02    0.197E+00
DAV:  11    -0.783828624141E+02    0.38470E-04   -0.88468E-05   332   0.741E-02    0.146E+00
DAV:  12    -0.783828449474E+02    0.17467E-04   -0.69279E-05   320   0.657E-02    0.109E+00
DAV:  13    -0.783828388621E+02    0.60853E-05   -0.58329E-05   308   0.555E-02    0.800E-01
DAV:  14    -0.783828383311E+02    0.53103E-06   -0.48222E-05   304   0.505E-02
   1 F= -.78382838E+02 E0= -.78382838E+02  d E =-.238458E-17
```

```
* Integrated atomic properties
# Integrable properties 1 to 4
# Id   cp   ncp   Name  Z   mult     Volume            Pop             Lap          electrons
  1    1    1      N    7   --   1.74019010E+02  8.99341771E+00 -3.73875358E+00  7.00644182E+00
  2    2    1      N    7   --   1.74019011E+02  8.99341771E+00 -3.73875341E+00  7.00644183E+00
  3    3    2      As   33  --   4.01597106E+02  3.33957112E+01 -1.39389261E-01  1.70021441E+01
  4    4    2      As   33  --   4.01597108E+02  3.33957112E+01 -1.39393903E-01  1.70021441E+01
  5    5    3      Rb   37  --   2.41947113E+02  4.04082029E+01  1.50009477E+00  8.33487228E+00
  6    6    3      Rb   37  --   2.41947111E+02  4.04082028E+01  1.50010110E+00  8.33487228E+00
  7    7    4      Rb   37  --   2.50101715E+02  3.51902954E+01 -3.06074123E-01  8.34062347E+00
  8    8    4      Rb   37  --   2.50101717E+02  3.51902961E+01 -3.06070970E-01  8.34062348E+00
  9    9    5      Sr   38  --   1.48521591E+02  3.49641153E+01  2.54771923E+00  8.63842264E+00
  10   10   5      Sr   38  --   1.48521591E+02  3.49641153E+01  2.54771917E+00  8.63842264E+00
  11   11   6      Sr   38  --   1.52710589E+02  3.65606664E+01  1.36400454E-01  8.67749395E+00
  12   12   6      Sr   38  --   1.52710589E+02  3.65606664E+01  1.36400531E-01  8.67749396E+00
------------------------------------------------------------------------------------------------
  Sum                            2.73779425E+03  3.79024819E+02 -4.28010405E-12  1.15999997E+02
```

The error bar is the root of the sum of the squares of the two changes in each element's mean. It covers the settings and the choice between these two functionals, and not the choice of how to divide space.

| Element | First run (e) | Lighter settings (e) | HSE06 (e) | ± |
| --- | --- | --- | --- | --- |
| Rb | +0.658 | +0.665 | +0.662 | 0.007 |
| Sr | +1.337 | +1.340 | +1.342 | 0.003 |
| As | -1.998 | -2.019 | -2.002 | 0.027 |
| N | -1.993 | -1.990 | -2.006 | 0.017 |

Hirshfeld's rule divides space otherwise. It shares the density at each point among the atoms in proportion to their free, neutral densities, and usually gives smaller charges. Here it was applied to the smooth valence density of the first run.

```
* Integrated atomic properties
# Integrable properties 1 to 4
# Id   cp   ncp   Name  Z   mult     Volume            Pop             Lap          electrons
  1    1    1      N    7   --   7.40276227E+01  7.56288485E+00 -2.17227565E+00  5.56357176E+00
  2    2    1      N    7   --   7.40276227E+01  7.56288485E+00 -2.17227565E+00  5.56357176E+00
  3    3    2      As   33  --   2.11633224E+02  3.24561348E+01 -1.41698605E+00  1.54898224E+01
  4    4    2      As   33  --   2.11633224E+02  3.24561348E+01 -1.41698605E+00  1.54898224E+01
  5    5    3      Rb   37  --   2.79497085E+02  3.55913663E+01  1.94649772E-01  8.67143831E+00
  6    6    3      Rb   37  --   2.79497085E+02  3.55913663E+01  1.94649772E-01  8.67143831E+00
  7    7    4      Rb   37  --   3.12516644E+02  3.54186041E+01  3.62906178E-01  8.75507251E+00
  8    8    4      Rb   37  --   3.12516644E+02  3.54186041E+01  3.62906178E-01  8.75507251E+00
  9    9    5      Sr   38  --   2.38470379E+02  3.62246071E+01  1.54742313E+00  9.72118110E+00
  10   10   5      Sr   38  --   2.38470379E+02  3.62246071E+01  1.54742313E+00  9.72118110E+00
  11   11   6      Sr   38  --   2.52752171E+02  3.84611214E+01  1.48428261E+00  9.79891383E+00
  12   12   6      Sr   38  --   2.52752171E+02  3.84611214E+01  1.48428261E+00  9.79891383E+00
------------------------------------------------------------------------------------------------
  Sum                            2.73779425E+03  3.71429437E+02 -7.95747912E-11  1.16000000E+02
```

critic2 took 16.2 s, reading the grids included, with 16 threads (AMD EPYC).

| Element | Valence | Mean N | Hirshfeld charge (e) | Bader charge (e) |
| --- | --- | --- | --- | --- |
| Rb | 9 | 8.713 | +0.287 | +0.658 |
| Sr | 10 | 9.760 | +0.240 | +1.337 |
| As | 15 | 15.490 | -0.490 | -1.998 |
| N | 5 | 5.564 | -0.564 | -1.993 |

The nominal charges are oxidation states that were assumed with the composition, and not calculated, so they need not be this structure's. Against them the mean Bader charges are Rb +0.66 for +1 (66%), Sr +1.34 for +2 (67%), As -2.00 for -3 (67%) and N -1.99 for -3 (66%).

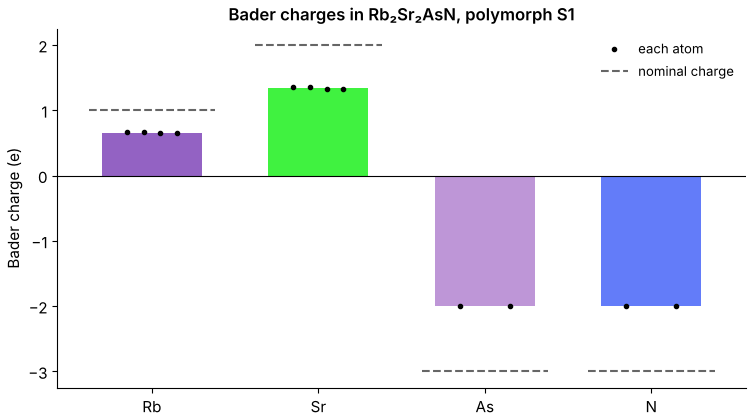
The Bader charge of each atom (dots) and each element's mean (bars), with the assumed nominal charges (dashed).

Neighbours are pairs with no third atom in the sphere that they span, and within 1.2 times either atom's nearest distance, with each distance scaled by the two covalent radii. A contact with under a fifth of the density of the densest one between the same elements is left out, as is one whose line dips twice. Along each pair's straight line the density of all electrons was interpolated, and its least value found. That lies close to the bond critical point of an unbent bond. It is low where closed shells touch, and higher where electrons are shared. Its place divides the distance into two radii.

| Pair | Distance (Å) | In the cell | Least density (e/Å³) | First radius (Å) | Second radius (Å) |
| --- | --- | --- | --- | --- | --- |
| Sr2–N | 2.469 | 2 | 0.305 | 1.26 | 1.21 |
| Sr1–N | 2.478 | 2 | 0.310 | 1.26 | 1.21 |
| Sr2–N | 2.511 | 2 | 0.291 | 1.28 | 1.23 |
| Sr1–N | 2.669 | 4 | 0.212 | 1.36 | 1.31 |
| Sr2–As | 3.225 | 4 | 0.135 | 1.48 | 1.74 |
| Sr1–As | 3.319 | 2 | 0.118 | 1.53 | 1.79 |
| Rb2–As | 3.487 | 4 | 0.089 | 1.60 | 1.88 |
| Rb2–As | 3.546 | 2 | 0.080 | 1.63 | 1.91 |
| Rb1–As | 3.722 | 4 | 0.066 | 1.67 | 2.05 |
| Rb1–As | 3.735 | 2 | 0.060 | 1.72 | 2.02 |
| Sr2–Sr2 | 3.432 | 1 | 0.083 | 1.72 | 1.72 |
| Sr1–Sr1 | 3.483 | 2 | 0.066 | 1.74 | 1.74 |
| Sr1–Sr2 | 3.631 | 4 | 0.055 | 1.82 | 1.82 |
| Rb1–Sr2 | 3.663 | 2 | 0.035 | 1.87 | 1.79 |
| Rb1–Sr1 | 3.816 | 2 | 0.029 | 1.95 | 1.87 |
| Rb1–Sr1 | 3.881 | 4 | 0.028 | 1.98 | 1.90 |
| Rb2–Sr2 | 3.912 | 2 | 0.030 | 1.96 | 1.96 |
| Rb1–Sr2 | 4.237 | 4 | 0.021 | 2.12 | 2.12 |
| Rb2–Rb2 | 3.762 | 2 | 0.028 | 1.88 | 1.88 |
| Rb2–Rb2 | 3.965 | 1 | 0.018 | 1.98 | 1.98 |
| Rb1–Rb2 | 4.291 | 2 | 0.019 | 2.15 | 2.15 |
| Rb1–Rb2 | 4.431 | 4 | 0.015 | 2.22 | 2.22 |
| Rb1–Rb2 | 4.565 | 4 | 0.016 | 2.24 | 2.33 |

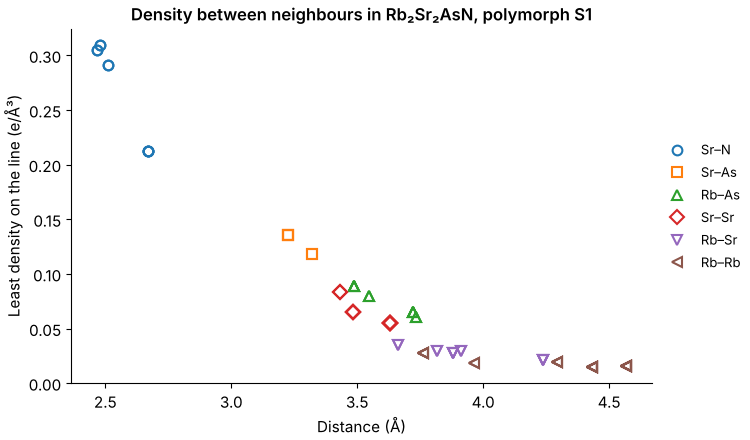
The least electron density on the straight line between each pair of neighbours, against their distance.

This is the density in e/Å³ along the densest contact of each pair of elements, against the share of the way from the first atom to the second.

| Share | Sr–N, 2.48 Å | Sr–As, 3.22 Å | Rb–As, 3.49 Å | Sr–Sr, 3.43 Å | Rb–Sr, 3.66 Å | Rb–Rb, 3.76 Å |
| --- | --- | --- | --- | --- | --- | --- |
| 0.15 | 17.6 | 5.53 | 4.17 | 4.59 | 3.62 | 3.36 |
| 0.20 | 5.08 | 2.68 | 2.02 | 2.29 | 1.81 | 1.68 |
| 0.25 | 2.9 | 1.41 | 1.04 | 1.08 | 0.886 | 0.793 |
| 0.30 | 1.79 | 0.669 | 0.486 | 0.471 | 0.393 | 0.341 |
| 0.35 | 1.04 | 0.317 | 0.226 | 0.213 | 0.171 | 0.144 |
| 0.40 | 0.603 | 0.176 | 0.121 | 0.12 | 0.0791 | 0.0642 |
| 0.45 | 0.385 | 0.136 | 0.09 | 0.0901 | 0.0445 | 0.0351 |
| 0.50 | 0.312 | 0.147 | 0.0972 | 0.0834 | 0.0351 | 0.028 |
| 0.55 | 0.334 | 0.188 | 0.129 | 0.0901 | 0.0406 | 0.0351 |
| 0.60 | 0.435 | 0.259 | 0.187 | 0.12 | 0.0678 | 0.0642 |
| 0.65 | 0.628 | 0.37 | 0.28 | 0.213 | 0.148 | 0.144 |
| 0.70 | 0.968 | 0.538 | 0.431 | 0.471 | 0.363 | 0.341 |
| 0.75 | 1.51 | 0.837 | 0.674 | 1.08 | 0.894 | 0.793 |
| 0.80 | 2.3 | 1.79 | 1.31 | 2.29 | 2 | 1.68 |
| 0.85 | 3.3 | 7.24 | 4.88 | 4.59 | 3.96 | 3.36 |

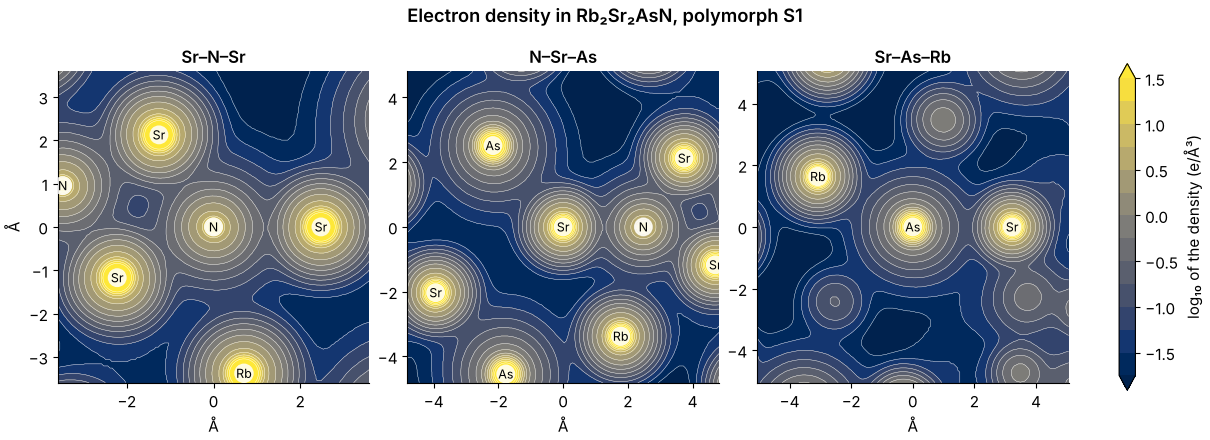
The density of all electrons in planes through Sr–N–Sr, N–Sr–As and Sr–As–Rb, with contours a quarter of a decade apart. Atoms within 0.35 Å of a plane are labelled.

The electron localisation function, ELF, is near 1 where electrons pair, 0.5 in a uniform gas, and near 0 between closed shells. It was found from the smooth valence orbitals on a grid of 32×42×80 points, so it is only qualitative near a nucleus, and means nothing inside the cores. These are its values along the same lines.

| Share | Sr–N | Sr–As | Rb–As | Sr–Sr | Rb–Sr | Rb–Rb |
| --- | --- | --- | --- | --- | --- | --- |
| 0.25 | 0.87 | 0.84 | 0.86 | 0.82 | 0.88 | 0.87 |
| 0.30 | 0.85 | 0.70 | 0.73 | 0.52 | 0.76 | 0.74 |
| 0.35 | 0.72 | 0.35 | 0.38 | 0.16 | 0.46 | 0.43 |
| 0.40 | 0.45 | 0.11 | 0.10 | 0.05 | 0.12 | 0.11 |
| 0.45 | 0.18 | 0.10 | 0.07 | 0.04 | 0.03 | 0.02 |
| 0.50 | 0.13 | 0.28 | 0.20 | 0.05 | 0.01 | 0.01 |
| 0.55 | 0.25 | 0.59 | 0.52 | 0.04 | 0.02 | 0.02 |
| 0.60 | 0.52 | 0.73 | 0.72 | 0.05 | 0.06 | 0.11 |
| 0.65 | 0.74 | 0.75 | 0.76 | 0.16 | 0.27 | 0.43 |
| 0.70 | 0.83 | 0.74 | 0.74 | 0.52 | 0.66 | 0.74 |
| 0.75 | 0.84 | 0.73 | 0.74 | 0.82 | 0.85 | 0.87 |

| Pair | Mean ELF where the density is least |
| --- | --- |
| Sr–N | 0.12 |
| Sr–As | 0.11 |
| Rb–As | 0.07 |
| Sr–Sr | 0.04 |
| Rb–Sr | 0.02 |
| Rb–Rb | 0.03 |

Its maxima above 0.6 that lie over 0.45 Å from every nucleus mark bonding pairs, lone pairs, or the closed outer shell of an anion or a cation. One this close to a heavy atom can lie inside its core. In a void with almost no density the function is unreliable. Those over 0.5 Å beyond the nearest atom's covalent radius aren't listed. This is the highest beside each site.

| Nearest site | ELF | Fractional position | Distance (Å) | Next nearest | Its distance (Å) |
| --- | --- | --- | --- | --- | --- |
| Rb2 | 0.90 | 0.094 0.310 0.900 | 0.74 | As | 3.09 |
| Sr2 | 0.90 | 0.844 0.548 0.388 | 0.73 | N | 2.34 |
| Rb1 | 0.90 | 0.281 0.833 0.738 | 0.72 | Sr2 | 2.94 |
| Sr1 | 0.90 | 0.812 0.857 0.575 | 0.69 | N | 2.36 |
| N | 0.86 | 0.844 0.310 0.500 | 0.67 | Sr2 | 2.08 |
| As | 0.79 | 0.906 0.524 0.800 | 1.29 | Sr2 | 2.51 |

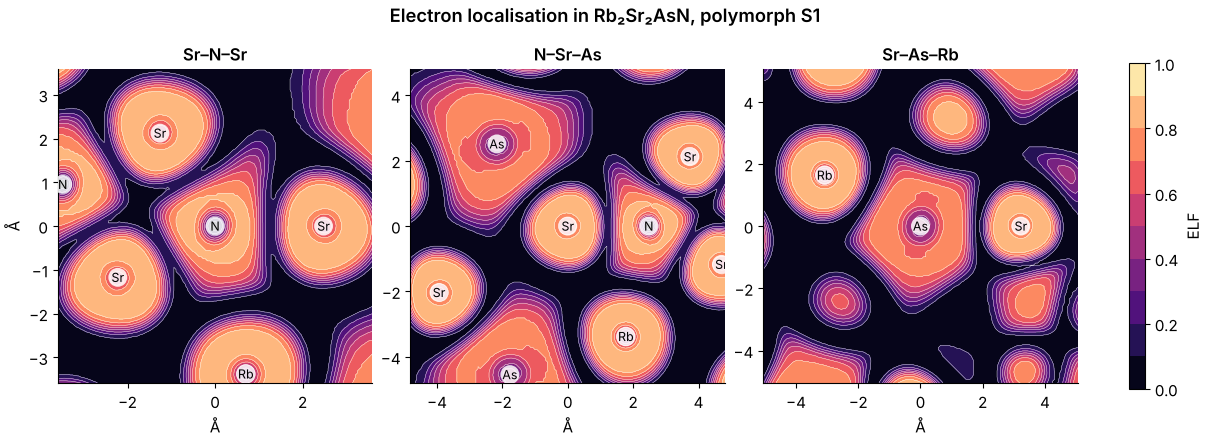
The electron localisation function of the valence electrons in planes through Sr–N–Sr, N–Sr–As and Sr–As–Rb. Atoms within 0.35 Å of a plane are labelled, and values inside their cores mean nothing. Any specks or ragged edges where the density is low are numerical noise.

VASP averages an electron's electrostatic energy in the smooth density over a small sphere round each nucleus. Between atoms of one element, a lower energy tends to bind the core electrons more tightly. It isn't a core level, which also feels exchange and correlation, and the true shape of the atom's own shells inside its sphere. So calculated core levels can split by more or less. These are VASP's values in eV, with the atoms in order of atomic number.

```
 average (electrostatic) potential at core
       1-121.4333       2-121.4333       3 -37.3018       4 -37.3018       5 -60.0500
       6 -60.0500       7 -60.1879       8 -60.1879       9 -62.4047      10 -62.4047
      11 -62.3078      12 -62.3078
```

| Site | Energy at the core (eV) | Below the element's mean (eV) | Madelung potential of the Bader charges (V) | Of the nominal charges (V) |
| --- | --- | --- | --- | --- |
| Rb1 | -60.050 | -0.07 | -4.32 | -6.53 |
| Rb2 | -60.188 | +0.07 | -4.38 | -6.47 |
| Sr1 | -62.405 | +0.05 | -12.82 | -19.27 |
| Sr2 | -62.308 | -0.05 | -12.55 | -19.09 |
| As | -37.302 | 0.00 | +13.26 | +19.98 |
| N | -121.433 | 0.00 | +17.37 | +25.86 |

The Madelung potentials are Ewald sums over point charges at the other nuclei. A higher one binds electrons more tightly, but it leaves out the atom's own charge and the shapes of its neighbours, so it need not follow small shifts. Their energy, E = ½ Σ qV, is -8.40 eV per atom with the Bader charges and -18.94 with the nominal ones.

## Thermal expansion and heat capacity of polymorph S1

The phonons here are calculated in the learned interatomic potential that was used for the structure search.

A harmonic crystal doesn't expand. A real one does because its frequencies change with strain, so that straining it can lower the phonons' free energy at the cost of some elastic energy. Two routes are taken. The first expands to first order about the static structure, which gives every direction. The second finds the least of the free energy over several volumes, which also gives the bulk modulus against temperature, but it keeps the static shape of the cell at each volume. Neither includes the change of frequency that the phonons' own amplitudes bring.

### Polymorph S1

The structure (C2/m, 12 atoms) was taken from DFT and relaxed again in the learned potential, since phonons need a structure at rest in the forces that are used. Its volume went from 33.808 to 33.668 Å³ per atom, a change of −0.4%, and the furthest that an atom moved within the cell was 0.039 Å. The conventional cell is then a = 12.793, b = 5.180 and c = 12.927 Å, with α = 90.0°, β = 109.4° and γ = 90.0°.

The force constants come from moving each of the 12 atoms of the primitive cell by ±0.02 Å along three axes, in a supercell of 1128 atoms. On a mesh of 16×12×6 wave vectors, which avoids Γ, the frequencies reach 13.61 THz and average 4.07 THz. The lowest is 0.14 THz, so none is imaginary.

The mesh's modes are spread as follows, per atom of the crystal. Each mode is divided among the elements by their shares of its kinetic energy.

| Frequency (THz) | All | N | As | Rb | Sr |
| --- | --- | --- | --- | --- | --- |
| 0.00 to 0.45 | 0.0077 | 0.0002 | 0.0014 | 0.0029 | 0.0031 |
| 0.45 to 0.91 | 0.0543 | 0.0011 | 0.0096 | 0.0289 | 0.0147 |
| 0.91 to 1.36 | 0.2286 | 0.0018 | 0.0310 | 0.1619 | 0.0339 |
| 1.36 to 1.81 | 0.4129 | 0.0033 | 0.0367 | 0.3246 | 0.0484 |
| 1.81 to 2.27 | 0.3249 | 0.0035 | 0.0525 | 0.2111 | 0.0579 |
| 2.27 to 2.72 | 0.3569 | 0.0053 | 0.0704 | 0.1874 | 0.0938 |
| 2.72 to 3.18 | 0.2014 | 0.0032 | 0.0439 | 0.0368 | 0.1175 |
| 3.18 to 3.63 | 0.2075 | 0.0029 | 0.0670 | 0.0213 | 0.1163 |
| 3.63 to 4.08 | 0.2104 | 0.0026 | 0.1015 | 0.0139 | 0.0924 |
| 4.08 to 4.54 | 0.2300 | 0.0027 | 0.0728 | 0.0075 | 0.1471 |
| 4.54 to 4.99 | 0.0765 | 0.0011 | 0.0063 | 0.0015 | 0.0676 |
| 4.99 to 5.44 | 0.0870 | 0.0015 | 0.0025 | 0.0010 | 0.0819 |
| 5.44 to 5.90 | 0.1020 | 0.0013 | 0.0031 | 0.0006 | 0.0970 |
| 6.81 to 7.26 | 0.0119 | 0.0107 | 0.0000 | 0.0000 | 0.0011 |
| 7.26 to 7.71 | 0.0146 | 0.0135 | 0.0001 | 0.0000 | 0.0010 |
| 7.71 to 8.17 | 0.0292 | 0.0276 | 0.0001 | 0.0000 | 0.0015 |
| 8.17 to 8.62 | 0.0388 | 0.0368 | 0.0001 | 0.0001 | 0.0018 |
| 8.62 to 9.07 | 0.0875 | 0.0819 | 0.0002 | 0.0001 | 0.0053 |
| 9.07 to 9.53 | 0.0379 | 0.0356 | 0.0001 | 0.0001 | 0.0021 |
| 9.53 to 9.98 | 0.0301 | 0.0285 | 0.0001 | 0.0000 | 0.0014 |
| 10.44 to 10.89 | 0.0486 | 0.0442 | 0.0002 | 0.0001 | 0.0041 |
| 10.89 to 11.34 | 0.0255 | 0.0231 | 0.0001 | 0.0000 | 0.0022 |
| 11.34 to 11.80 | 0.0142 | 0.0130 | 0.0000 | 0.0000 | 0.0011 |
| 11.80 to 12.25 | 0.0207 | 0.0193 | 0.0001 | 0.0000 | 0.0013 |
| 12.25 to 12.70 | 0.0469 | 0.0443 | 0.0001 | 0.0000 | 0.0024 |
| 12.70 to 13.16 | 0.0109 | 0.0103 | 0.0000 | 0.0000 | 0.0005 |
| 13.16 to 13.61 | 0.0833 | 0.0807 | 0.0001 | 0.0000 | 0.0025 |

#### Heat capacity and entropy

With x = hν/kT, a mode adds k·x²eˣ/(eˣ − 1)² to the heat capacity, k[x/(eˣ − 1) − ln(1 − e⁻ˣ)] to the entropy, and hν/2 + kT ln(1 − e⁻ˣ) to the free energy. These are averaged over the mesh, and given per atom. The mean square frequency is 26.76 THz², which corresponds to a Debye temperature of (h/k)·√(5⟨ν²⟩/3) = 321 K.

| T (K) | Free energy (meV) | Energy (meV) | Entropy (k) | Cv (k) | Cv (J/(g K)) |
| --- | --- | --- | --- | --- | --- |
| 0 | 25.27 | 25.27 | 0.0000 | 0.0000 | 0.0000 |
| 30 | 24.94 | 26.02 | 0.4188 | 0.8327 | 0.0955 |
| 40 | 24.46 | 26.90 | 0.7081 | 1.1837 | 0.1357 |
| 50 | 23.72 | 28.04 | 1.0036 | 1.4634 | 0.1678 |
| 75 | 20.80 | 31.75 | 1.6944 | 1.9317 | 0.2215 |
| 100 | 16.49 | 36.24 | 2.2917 | 2.2130 | 0.2537 |
| 125 | 10.98 | 41.22 | 2.8068 | 2.3995 | 0.2751 |
| 150 | 4.44 | 46.53 | 3.2565 | 2.5304 | 0.2901 |
| 200 | −11.27 | 57.83 | 4.0094 | 2.6955 | 0.3091 |
| 250 | −29.91 | 69.66 | 4.6220 | 2.7896 | 0.3198 |
| 300 | −50.96 | 81.82 | 5.1361 | 2.8472 | 0.3264 |
| 350 | −74.07 | 94.17 | 5.5779 | 2.8845 | 0.3307 |
| 400 | −98.95 | 106.66 | 5.9649 | 2.9098 | 0.3336 |
| 450 | −125.40 | 119.23 | 6.3087 | 2.9278 | 0.3357 |
| 500 | −153.26 | 131.88 | 6.6179 | 2.9409 | 0.3372 |
| 600 | −212.68 | 157.30 | 7.1558 | 2.9585 | 0.3392 |
| 700 | −276.36 | 182.85 | 7.6127 | 2.9692 | 0.3404 |
| 800 | −343.71 | 208.47 | 8.0097 | 2.9763 | 0.3413 |
| 900 | −414.27 | 234.14 | 8.3605 | 2.9812 | 0.3418 |
| 1000 | −487.69 | 259.84 | 8.6748 | 2.9848 | 0.3422 |

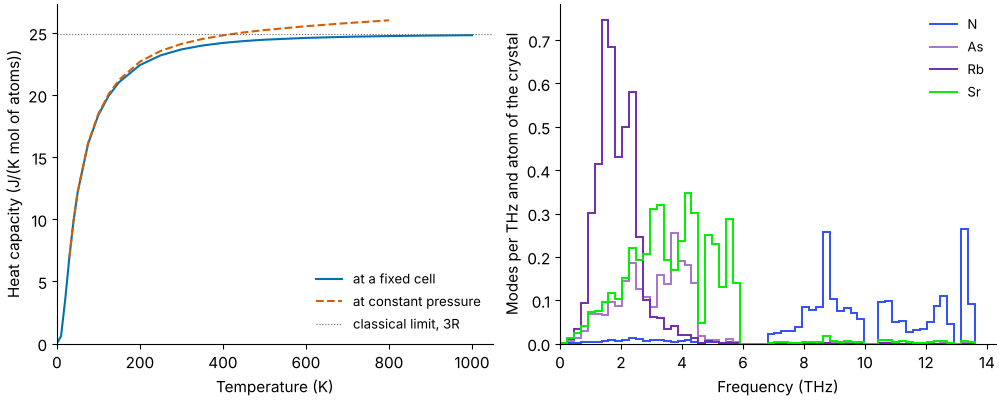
The lattice's heat capacity in S1 (left), and the density of the phonons from which it comes, divided among the elements by their shares of each mode's kinetic energy (right). The curve at constant pressure ends before the strain from warming passes 1.7% in the mean or 3% in one direction.

#### Stiffness

The cell was strained by ±0.6% in each of the six Voigt directions, with shears as engineering strains, and its atoms were relaxed each time. x, y and z are the Cartesian axes in which the conventional cell's unit vectors are a = (1.000, 0.000, 0.000), b = (0.000, 1.000, 0.000), c = (−0.332, 0.000, 0.943). Stresses are in GPa, and positive in tension.

| Strain | xx | yy | zz | yz | xz | xy | Energy (meV/atom) | Largest shift (Å) |
| --- | --- | --- | --- | --- | --- | --- | --- | --- |
| +xx | 0.244 | 0.102 | 0.031 | 0.000 | −0.003 | 0.000 | 0.154 | 0.007 |
| −xx | −0.248 | −0.104 | −0.033 | 0.000 | 0.003 | 0.000 | 0.156 | 0.007 |
| +yy | 0.101 | 0.295 | 0.096 | 0.000 | 0.024 | 0.000 | 0.187 | 0.012 |
| −yy | −0.105 | −0.301 | −0.100 | 0.000 | −0.024 | 0.000 | 0.190 | 0.012 |
| +zz | 0.032 | 0.095 | 0.159 | 0.000 | 0.032 | 0.000 | 0.101 | 0.020 |
| −zz | −0.034 | −0.104 | −0.175 | 0.000 | −0.036 | 0.000 | 0.107 | 0.019 |
| +yz | 0.000 | 0.000 | −0.002 | 0.085 | 0.000 | 0.003 | 0.054 | 0.010 |
| −yz | −0.001 | 0.000 | −0.002 | −0.085 | 0.000 | −0.003 | 0.054 | 0.011 |
| +xz | −0.002 | 0.025 | 0.034 | 0.000 | 0.017 | 0.000 | 0.011 | 0.014 |
| −xz | 0.004 | −0.024 | −0.033 | 0.000 | −0.017 | 0.000 | 0.011 | 0.015 |
| +xy | 0.001 | 0.000 | 0.000 | 0.003 | 0.000 | 0.098 | 0.062 | 0.008 |
| −xy | 0.001 | 0.000 | 0.000 | −0.003 | 0.000 | −0.098 | 0.062 | 0.008 |

Each column of the stiffness is the difference between two such stresses over 0.012. So C₁₁ = (0.244 − (−0.248))/0.012 = 41.0 GPa. Making the matrix symmetric and giving it the relaxed structure's symmetry changes no entry by more than 0.2 GPa.

| C (GPa) | xx | yy | zz | yz | xz | xy |
| --- | --- | --- | --- | --- | --- | --- |
| xx | 41.0 | 17.2 | 5.4 | 0.0 | −0.5 | 0.0 |
| yy | 17.2 | 49.7 | 16.4 | 0.0 | 4.0 | 0.0 |
| zz | 5.4 | 16.4 | 27.8 | 0.0 | 5.7 | 0.0 |
| yz | 0.0 | 0.0 | 0.0 | 14.2 | 0.0 | 0.5 |
| xz | −0.5 | 4.0 | 5.7 | 0.0 | 2.9 | 0.0 |
| xy | 0.0 | 0.0 | 0.0 | 0.5 | 0.0 | 16.3 |

Its least eigenvalue is 1.5 GPa, so it resists every strain. Its inverse is the compliance S, and one over the sum of S's upper left nine entries is the static bulk modulus under even pressure, 13.9 GPa.

#### Grüneisen parameters

The force constants were calculated again in each of the twelve strained cells. A mode with eigenvector e and angular frequency ω then has γᵢ = −⟨e|∂D/∂εᵢ|e⟩/(2ω²) = −∂ln ω/∂εᵢ, where D is the dynamical matrix, and its volume parameter is the mean of γ along x, y and z. The optical modes at Γ are these. Each tensor is given the relaxed structure's symmetry, since a supercell can have less. Modes within 0.005 THz share their mean. No separate long-range electric term is added to the phonons, so the splitting of longitudinal from transverse optical modes is missing at Γ and rough near it.

| Mode | THz | Mostly | γ xx | γ yy | γ zz | γ volume |
| --- | --- | --- | --- | --- | --- | --- |
| 4 | 1.14 | Rb 52% | −0.09 | −0.46 | −0.59 | −0.38 |
| 5 | 1.17 | Rb 68% | −0.29 | 1.76 | 1.60 | 1.02 |
| 6 | 1.41 | Rb 87% | 1.03 | 0.70 | 0.90 | 0.88 |
| 7 | 1.67 | Rb 93% | 0.39 | −0.15 | 1.32 | 0.52 |
| 8 | 1.72 | Rb 80% | 0.30 | −0.32 | 1.73 | 0.57 |
| 9 | 1.76 | Rb 95% | 1.15 | 1.96 | 1.49 | 1.53 |
| 10 | 1.86 | Rb 58% | 0.86 | 1.63 | 0.72 | 1.07 |
| 11 | 1.91 | Rb 74% | 0.63 | 0.20 | −0.38 | 0.15 |
| 12 | 1.97 | Rb 85% | 1.93 | 1.34 | 2.62 | 1.97 |
| 13 | 2.08 | Rb 80% | 1.72 | 1.03 | 1.53 | 1.43 |
| 14 | 2.29 | Rb 68% | 1.41 | 0.72 | 0.64 | 0.92 |
| 15 | 2.42 | As 62% | 1.36 | 1.65 | 0.61 | 1.21 |
| 16 | 2.44 | Sr 85% | −0.03 | 1.06 | 0.69 | 0.57 |
| 17 | 2.61 | Rb 59% | 1.94 | 1.96 | 3.51 | 2.47 |
| 18 | 2.62 | Rb 58% | 1.23 | 1.33 | 3.63 | 2.06 |
| 19 | 2.75 | Sr 39% | 0.82 | 1.00 | 0.34 | 0.72 |
| 20 | 3.40 | As 52% | 0.59 | 1.36 | 0.94 | 0.96 |
| 21 | 3.70 | As 62% | 0.45 | 2.15 | 1.61 | 1.40 |
| 22 | 3.77 | As 64% | 0.42 | 1.34 | 0.83 | 0.87 |
| 23 | 3.84 | Sr 82% | 0.62 | 0.98 | 1.07 | 0.89 |
| 24 | 3.92 | Sr 75% | 0.79 | 0.55 | 0.39 | 0.58 |
| 25 | 4.32 | Sr 51% | 0.60 | 1.88 | 2.09 | 1.52 |
| 26 | 4.56 | Sr 71% | 0.70 | 2.28 | 1.77 | 1.58 |
| 27 | 4.70 | Sr 97% | 0.39 | 1.68 | 0.31 | 0.79 |
| 28 | 4.78 | Sr 95% | 0.89 | 0.53 | 0.18 | 0.53 |
| 29 | 5.13 | Sr 95% | 0.92 | 0.64 | 0.19 | 0.58 |
| 30 | 5.54 | Sr 88% | 0.65 | 0.59 | 0.61 | 0.62 |
| 31 | 7.45 | N 92% | 0.54 | 5.43 | 0.85 | 2.27 |
| 32 | 7.57 | N 99% | 0.37 | 4.46 | 1.15 | 1.99 |
| 33 | 8.66 | N 93% | 1.72 | 0.47 | 0.17 | 0.79 |
| 34 | 11.17 | N 92% | 1.40 | 0.37 | 0.20 | 0.66 |
| 35 | 11.75 | N 91% | 1.67 | 0.14 | 0.01 | 0.61 |
| 36 | 13.36 | N 98% | 1.42 | 0.23 | 0.02 | 0.56 |

Over the whole mesh, with the branches numbered by frequency at each wave vector:

| Branch | Range (THz) | Mean γ | Its standard deviation | Heat capacity at 300 K (k) | Mostly |
| --- | --- | --- | --- | --- | --- |
| 1 | 0.14 to 1.14 | 0.77 | 0.82 | 0.998 | Rb 62% |
| 2 | 0.17 to 1.24 | 0.78 | 0.50 | 0.998 | Rb 67% |
| 3 | 0.31 to 1.41 | 0.97 | 0.56 | 0.997 | Rb 70% |
| 4 | 0.88 to 1.50 | 0.91 | 0.43 | 0.996 | Rb 76% |
| 5 | 1.13 to 1.59 | 0.87 | 0.29 | 0.995 | Rb 81% |
| 6 | 1.35 to 1.69 | 1.02 | 0.33 | 0.995 | Rb 80% |
| 7 | 1.50 to 1.82 | 0.98 | 0.29 | 0.994 | Rb 79% |
| 8 | 1.55 to 1.94 | 0.90 | 0.26 | 0.994 | Rb 75% |
| 9 | 1.60 to 1.99 | 1.02 | 0.31 | 0.993 | Rb 72% |
| 10 | 1.74 to 2.13 | 1.10 | 0.35 | 0.992 | Rb 66% |
| 11 | 1.91 to 2.22 | 1.01 | 0.30 | 0.991 | Rb 63% |
| 12 | 2.00 to 2.32 | 1.10 | 0.33 | 0.990 | Rb 62% |
| 13 | 2.08 to 2.45 | 1.12 | 0.42 | 0.989 | Rb 61% |
| 14 | 2.21 to 2.50 | 1.14 | 0.40 | 0.988 | Rb 62% |
| 15 | 2.34 to 2.60 | 1.15 | 0.36 | 0.987 | Rb 52% |
| 16 | 2.42 to 2.72 | 1.23 | 0.50 | 0.986 | Rb 46% |
| 17 | 2.47 to 2.90 | 1.08 | 0.51 | 0.985 | Sr 44% |
| 18 | 2.61 to 3.16 | 1.23 | 0.22 | 0.982 | Sr 57% |
| 19 | 2.71 to 3.24 | 1.13 | 0.24 | 0.980 | Sr 61% |
| 20 | 2.97 to 3.54 | 0.96 | 0.22 | 0.977 | Sr 59% |
| 21 | 3.08 to 3.76 | 0.95 | 0.21 | 0.976 | Sr 58% |
| 22 | 3.46 to 3.90 | 1.13 | 0.19 | 0.972 | As 49% |
| 23 | 3.63 to 4.08 | 1.10 | 0.19 | 0.970 | As 55% |
| 24 | 3.89 to 4.24 | 0.99 | 0.18 | 0.967 | Sr 55% |
| 25 | 3.97 to 4.38 | 1.08 | 0.23 | 0.964 | Sr 62% |
| 26 | 4.03 to 4.55 | 1.20 | 0.17 | 0.962 | Sr 60% |
| 27 | 4.22 to 4.67 | 1.20 | 0.20 | 0.959 | Sr 70% |
| 28 | 4.81 to 5.24 | 0.99 | 0.24 | 0.949 | Sr 93% |
| 29 | 5.01 to 5.59 | 0.71 | 0.07 | 0.942 | Sr 95% |
| 30 | 5.50 to 5.78 | 0.71 | 0.07 | 0.935 | Sr 95% |
| 31 | 6.82 to 8.78 | 1.78 | 0.56 | 0.871 | N 93% |
| 32 | 7.61 to 9.18 | 1.40 | 0.34 | 0.857 | N 95% |
| 33 | 8.66 to 9.96 | 1.18 | 0.36 | 0.832 | N 94% |
| 34 | 10.52 to 11.77 | 0.73 | 0.06 | 0.781 | N 91% |
| 35 | 11.63 to 12.84 | 0.66 | 0.06 | 0.729 | N 94% |
| 36 | 13.29 to 13.61 | 0.61 | 0.02 | 0.692 | N 97% |

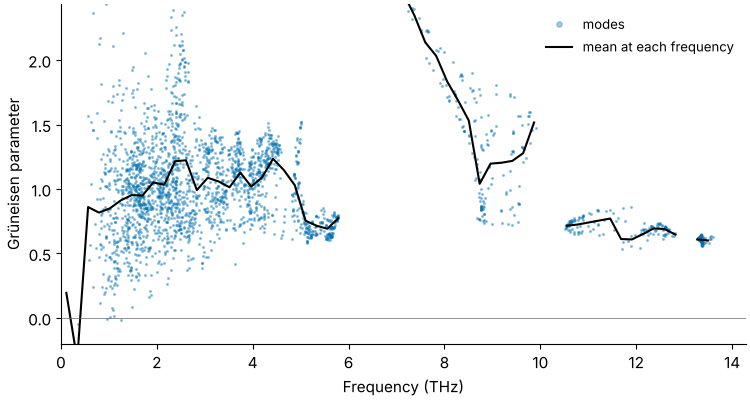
The volume Grüneisen parameters of 2,500 modes of S1 picked at random from the mesh, of which 18 lie outside the plot. A positive one softens as the crystal swells. Modes with a negative one hold 0.4% of the heat capacity at 300 K.

#### Expansion to first order

Warming at a fixed cell builds up a thermal pressure, positive in compression, whose slope with temperature is Σ c·γᵢ/V over the modes, where c is a mode's heat capacity. Letting the cell yield turns that into α = S·Σ c·γ/V. At 300 K, Cv = 2.8472 k per atom and V = 33.668 Å³ per atom, so Cv/V = 1.1676 MPa/K.

| Direction | γ, weighted by heat capacity | Thermal pressure's slope (MPa/K) | α (10⁻⁶/K) |
| --- | --- | --- | --- |
| xx | 0.891 | 1.040 | 16.21 |
| yy | 1.159 | 1.354 | 10.43 |
| zz | 1.038 | 1.211 | 35.88 |
| yz | 0.000 | 0.000 | 0.00 |
| xz | 0.184 | 0.214 | −8.01 |
| xy | 0.000 | 0.000 | 0.00 |

The first three add up to a volume coefficient of 62.5×10⁻⁶/K, and the shears are engineering strains. The tensor's principal values are 10.4, 15.4, 36.7×10⁻⁶/K. Zero-point motion alone swells the static cell by 0.54% in volume. The heat capacity at constant pressure adds T·V·α·C·α, which is 0.0532 k per atom at 300 K.

| T (K) | γ = αBV/Cv | α along a (10⁻⁶/K) | along b | along c | α volume | Volume over the static one (%) | Cp (J/(K mol of atoms)) |
| --- | --- | --- | --- | --- | --- | --- | --- |
| 30 | 0.790 | 6.07 | −0.97 | 13.84 | 19.47 | 0.558 | 6.928 |
| 40 | 0.801 | 8.02 | −0.21 | 20.07 | 28.04 | 0.582 | 9.854 |
| 50 | 0.803 | 9.30 | 0.86 | 24.88 | 34.75 | 0.614 | 12.190 |
| 75 | 0.796 | 11.10 | 3.56 | 31.73 | 45.45 | 0.716 | 16.118 |
| 100 | 0.784 | 12.22 | 5.67 | 34.50 | 51.33 | 0.837 | 18.496 |
| 125 | 0.774 | 13.12 | 7.17 | 35.61 | 54.92 | 0.970 | 20.090 |
| 150 | 0.765 | 13.88 | 8.20 | 36.06 | 57.28 | 1.111 | 21.222 |
| 200 | 0.754 | 15.01 | 9.42 | 36.28 | 60.09 | 1.405 | 22.682 |
| 250 | 0.747 | 15.74 | 10.06 | 36.27 | 61.62 | 1.710 | 23.551 |
| 300 | 0.743 | 16.22 | 10.43 | 36.22 | 62.53 | 2.020 | 24.115 |
| 350 | 0.740 | 16.54 | 10.67 | 36.18 | 63.11 | 2.334 | 24.510 |
| 400 | 0.738 | 16.76 | 10.82 | 36.14 | 63.50 | 2.651 | 24.804 |
| 450 | 0.736 | 16.92 | 10.93 | 36.11 | 63.77 | 2.969 | 25.037 |
| 500 | 0.735 | 17.04 | 11.00 | 36.08 | 63.97 | 3.289 | 25.229 |
| 600 | 0.734 | 17.20 | 11.10 | 36.05 | 64.24 | 3.930 | 25.538 |
| 700 | 0.733 | 17.30 | 11.17 | 36.03 | 64.40 | 4.573 | 25.791 |
| 800 | 0.733 | 17.37 | 11.21 | 36.01 | 64.51 | 5.218 | 26.012 |

Under 30 K the mesh is too coarse for the few modes that count. By 900 K the strain from warming has passed 1.7% in the mean or 3% in one direction, and a theory of first order gives no value.

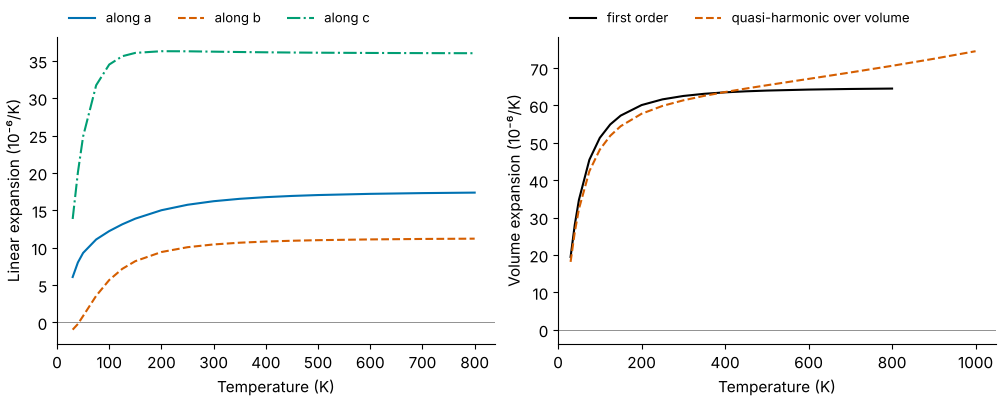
The coefficients of thermal expansion of S1, along the conventional cell's axes to first order (left) and of its volume (right). The first-order curves end before the strain from warming passes 1.7% in the mean or 3% in one direction. The quasi-harmonic curve ends where its least free energy leaves the volumes in the fit, or at 1,000 K.

#### The quasi-harmonic approximation over volume

At each of these volumes the cell's shape and the atoms were relaxed in the static potential, and the phonons were calculated again. Energies are in meV per atom, the static one being measured from the static minimum.

| Change (%) | Volume (Å³/atom) | Static energy | Static pressure (GPa) | Lowest mode (THz) | Mean (THz) | Phonons' free energy at 0 K | 300 K | 600 K | 900 K | In the fit |
| --- | --- | --- | --- | --- | --- | --- | --- | --- | --- | --- |
| −3.5 | 32.490 | 1.84 | 0.534 | 0.15 | 4.162 | 25.82 | −48.95 | −208.77 | −408.44 | yes |
| −2.0 | 32.995 | 0.55 | 0.279 | 0.15 | 4.126 | 25.59 | −49.64 | −210.10 | −410.42 | yes |
| −1.0 | 33.331 | 0.14 | 0.124 | 0.15 | 4.097 | 25.42 | −50.38 | −211.54 | −412.57 | yes |
| 0.0 | 33.668 | 0.00 | 0.000 | 0.14 | 4.073 | 25.27 | −50.96 | −212.68 | −414.27 | yes |
| 1.0 | 34.005 | 0.15 | −0.150 | 0.14 | 4.047 | 25.11 | −51.53 | −213.78 | −415.91 | yes |
| 2.0 | 34.341 | 0.64 | −0.314 | 0.14 | 4.017 | 24.92 | −52.20 | −215.08 | −417.86 | yes |
| 3.5 | 34.846 | 2.01 | −0.558 | 0.14 | 3.972 | 24.64 | −53.16 | −216.94 | −420.62 | yes |
| 5.0 | 35.351 | 4.14 | −0.790 | 0.14 | 3.925 | 24.35 | −54.26 | −219.06 | −423.79 | yes |
| 7.0 | 36.025 | 8.06 | −1.068 | 0.13 | 3.869 | 24.00 | −55.54 | −221.56 | −427.51 | yes |
| 9.5 | 36.867 | 14.44 | −1.346 | 0.12 | 3.807 | 23.62 | −57.15 | −224.70 | −432.20 | yes |

The static energy is fitted by a third-order Birch–Murnaghan curve, which gives the calculated pressures within 0.06 GPa, and the phonons' free energy by a parabola, which misses it at 300 K by at most 0.110 meV per atom. Their sum F is least at the equilibrium volume. There B = V·∂²F/∂V², α = (∂s/∂V)/B with s the entropy, and Cp = Cv + T·V·B·α².

| T (K) | Volume (Å³/atom) | B (GPa) | α volume (10⁻⁶/K) | The same to first order | Cp (J/(K mol of atoms)) |
| --- | --- | --- | --- | --- | --- |
| 0 | 33.8093 | 15.5 | 0.0 | 0.0 | 0.000 |
| 50 | 33.8323 | 15.4 | 32.3 | 34.8 | 12.228 |
| 75 | 33.8651 | 15.4 | 42.4 | 45.5 | 16.149 |
| 100 | 33.9034 | 15.4 | 48.2 | 51.3 | 18.516 |
| 125 | 33.9461 | 15.3 | 51.9 | 54.9 | 20.098 |
| 150 | 33.9909 | 15.3 | 54.4 | 57.3 | 21.218 |
| 200 | 34.0872 | 15.2 | 57.8 | 60.1 | 22.656 |
| 250 | 34.1879 | 15.2 | 59.9 | 61.6 | 23.505 |
| 300 | 34.2908 | 15.1 | 61.4 | 62.5 | 24.053 |
| 350 | 34.3980 | 15.0 | 62.6 | 63.1 | 24.434 |
| 400 | 34.5063 | 14.9 | 63.6 | 63.5 | 24.718 |
| 450 | 34.6168 | 14.9 | 64.5 | 63.8 | 24.944 |
| 500 | 34.7295 | 14.8 | 65.4 | 64.0 | 25.132 |
| 600 | 34.9604 | 14.6 | 67.1 | 64.2 | 25.444 |
| 700 | 35.1989 | 14.4 | 68.8 | 64.4 | 25.714 |
| 800 | 35.4451 | 14.2 | 70.6 | 64.5 | 25.968 |
| 900 | 35.6990 | 14.0 | 72.5 | none | 26.221 |
| 1000 | 35.9627 | 13.8 | 74.5 | none | 26.481 |

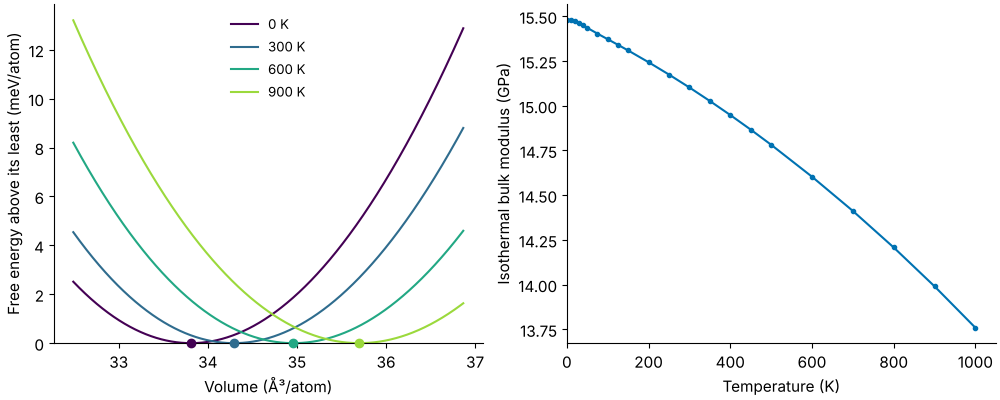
The fitted quasi-harmonic free energy of S1 against volume, each curve measured from its own lowest value, with a dot on each minimum that lies inside the range (left). The bulk modulus is the curvature at the minimum (right).

#### Error bars

The first-order calculation was repeated with a supercell of 540 atoms, a mesh of 12×10×4 and strains of ±1.0%. Its lowest mode is 0.14 THz. At 300 K the two runs give the following.

| Run | α along a (10⁻⁶/K) | along b | along c | α volume | γ = αBV/Cv | Static B (GPa) | Cp (J/(K mol of atoms)) | Entropy (J/(K mol of atoms)) |
| --- | --- | --- | --- | --- | --- | --- | --- | --- |
| Main | 16.22 | 10.43 | 36.22 | 62.53 | 0.74 | 13.86 | 24.12 | 42.70 |
| Repeated | 19.25 | 11.71 | 15.57 | 53.44 | 0.64 | 13.95 | 24.07 | 42.71 |

The fit over volume was repeated without an outer volume.

| Fit | B (GPa) | α volume (10⁻⁶/K) |
| --- | --- | --- |
| All volumes | 15.10 | 61.36 |
| Without the smallest | 15.56 | 60.93 |
| Without the largest | 15.07 | 62.09 |

| Value | Source | Arithmetic | Change |
| --- | --- | --- | --- |
| Volume expansion, first order (10⁻⁶/K) | supercell, mesh and strain | 53.44 − 62.53 | −9.09 |
| Volume expansion, first order (10⁻⁶/K) | the two theories | 61.36 − 62.53 | −1.17 |
| Volume expansion, quasi-harmonic over volume (10⁻⁶/K) | the two theories | 62.53 − 61.36 | 1.17 |
| Volume expansion, quasi-harmonic over volume (10⁻⁶/K) | the fit's range | 62.09 − 61.36 | 0.73 |
| Grüneisen parameter, αBV/Cv | supercell, mesh and strain | 0.64 − 0.74 | −0.10 |
| Grüneisen parameter, αBV/Cv | the two theories | −1.17 × 0.0119, which is BV/Cv in 10⁶ K | −0.01 |
| Cp (J/(K mol of atoms)) | supercell, mesh and strain | 24.07 − 24.12 | −0.05 |
| Cp (J/(K mol of atoms)) | the expansion's bar | 2 × 9.16/62.53 × 0.44, which is Cp − Cv | 0.13 |
| Vibrational entropy (J/(K mol of atoms)) | supercell, mesh and strain | 42.71 − 42.70 | 0.01 |
| Static bulk modulus (GPa) | supercell, mesh and strain | 13.95 − 13.86 | 0.09 |
| Bulk modulus, quasi-harmonic over volume (GPa) | the fit's range | 15.56 − 15.10 | 0.46 |

A value's bar is the root of the sum of the squares of its changes, and at least one in the last place that is printed.

### The polymorph's values

| At 300 K | Value | Error bar | The bar covers |
| --- | --- | --- | --- |
| Volume expansion, first order (10⁻⁶/K) | 62.5 | ±9.2 | supercell, mesh and strain; the two theories |
| Volume expansion, quasi-harmonic over volume (10⁻⁶/K) | 61.4 | ±1.4 | the two theories; the fit's range |
| Grüneisen parameter, αBV/Cv | 0.74 | ±0.10 | supercell, mesh and strain; the two theories |
| Cp (J/(K mol of atoms)) | 24.12 | ±0.14 | supercell, mesh and strain; the expansion's bar |
| Vibrational entropy (J/(K mol of atoms)) | 42.70 | ±0.01 | supercell, mesh and strain |
| Static bulk modulus (GPa) | 13.9 | ±0.1 | supercell, mesh and strain |
| Bulk modulus, quasi-harmonic over volume (GPa) | 15.1 | ±0.5 | the fit's range |
| Cp (J/(g K)) | 0.333 | ±0.002 | supercell, mesh and strain; the expansion's bar |
| Debye temperature of the hot limit, from the mean square frequency (K) | 321 | not calculated | nothing |

The linear expansion of S1 at 300 K, to first order and in 10⁻⁶/K, is:

| Run | Along a | Along b | Along c | Least principal value | Middle | Greatest |
| --- | --- | --- | --- | --- | --- | --- |
| Main | 16.2 | 10.4 | 36.2 | 10.4 | 15.4 | 36.7 |
| Repeated with other settings | 19.2 | 11.7 | 15.6 | 10.3 | 11.7 | 31.5 |

As a test, six supercells were drawn from the harmonic phonons' own distribution of displacements, with zero-point motion. This is the rms force that the harmonic constants miss in them, as a share of the whole, at the first of 100, 300 and 600 K where it passes 40%. The test's supercell is smaller than the phonons', and has harmonic constants of its own. A large share need not shift an element's mean frequency much.

| T (K) | All atoms of S1 | N | As | Rb | Sr |
| --- | --- | --- | --- | --- | --- |
| 600 | 34% | 34% | 36% | 42% | 31% |

No bar covers anharmonicity beyond the quasi-harmonic level or the functional's error. The two runs' linear values differ by over half of their range, so the anisotropy isn't resolved. For Rb in S1 42% of the rms force isn't harmonic at 600 K, so that element's motion is rough from there. No separate long-range electric term is added to the phonons, so the splitting of longitudinal from transverse optical modes is missing at Γ and rough near it. Values above room temperature assume that the phase survives.

The route over volume fits a parabola to the phonons' free energy and entropy. On the same volumes, other polynomials give:

| T (K) | Fit | Volume expansion (10⁻⁶/K) | Bulk modulus (GPa) |
| --- | --- | --- | --- |
| 300 | Parabola, as above | 61.4 | 15.1 |
| 300 | Cubic | 64.6 | 14.8 |
| 300 | Quartic | 64.7 | 14.9 |





Further known sources of error: the form of the fit or interpolation.

## Thermal conductivity of the lattice of polymorph S1

The phonons here are calculated in the learned interatomic potential that was used for the structure search.

Phonons carry heat in two ways. Each mode travels as a particle until it is scattered, which gives κ = Σ c·v·v·τ/V from its heat capacity c, group velocity v and lifetime τ. Where branches lie closer together than their widths, heat also passes between them like a wave. That second part, the coherence, comes from the terms of the Green–Kubo formula that join two different branches at one wave vector, each weighted by a Lorentzian of their difference in frequency with the sum of their widths. It is negligible in simple crystals, but its share grows with temperature, and it can dominate in large or soft cells. Both need the modes' widths, and so the cubic part of the energy.

### Polymorph S1

The structure (12 atoms in the primitive cell) is at rest in the potential, and its harmonic constants come from a supercell of 1128 atoms.

#### How anharmonic it is

Six supercells were drawn at each temperature from the harmonic phonons' own distribution of displacements, with zero-point motion and without modes under 0.3 THz. The measure is the rms of the force that the harmonic constants miss, over the rms of the whole force. The test's supercell is smaller than the phonons', and has harmonic constants of its own. Perturbation theory is taken here to be rough where that passes 0.4.

| T (K) | All atoms | N | As | Rb | Sr |
| --- | --- | --- | --- | --- | --- |
| 100 | 0.176 | 0.172 | 0.160 | 0.173 | 0.184 |
| 300 | 0.242 | 0.226 | 0.296 | 0.294 | 0.220 |
| 600 | 0.339 | 0.336 | 0.363 | 0.423 | 0.306 |

#### Third-order force constants

Each atom of the primitive cell was moved by ±0.03 Å along each axis, together with each atom within 6.81 Å of it, in a supercell of 84 atoms. That took 17,352 supercells. From the force F on a third atom, Φ = −[F(+,+) − F(+,−) − F(−,+) + F(−,−)]/(4h²), where h is the step. The constants were kept for the 10,842 ordered sets of three atoms, the first in the primitive cell, that all lie within that range of one another. They should not depend on the order of the three, and averaging over the orders changed them by 1.36%. They should also sum to zero over any one atom, since moving the whole crystal costs nothing. The cut-off breaks that rule slightly, and restoring it changed them by 0.91%.

#### Widths

A mode decays into two others, or merges with one, at a rate given by the golden rule, and its width is that rate over 2π. The sum runs over a mesh of 650 wave vectors, of which 182 are distinct, with tetrahedra for the conservation of energy. Natural isotopes add a width that doesn't depend on temperature. Widths here are full widths in THz, and a lifetime is τ = 1/(2π × width). These are the optical modes at Γ. The rule fails for a mode that is wider than its frequency, and overstates the isotopes' width in a flat branch. No separate long-range electric term is added to the phonons, so the splitting of longitudinal from transverse optical modes is missing at Γ and rough near it.

| Mode | THz | Width at 100 K | 300 K | 600 K | From isotopes | Lifetime at 300 K (ps) |
| --- | --- | --- | --- | --- | --- | --- |
| 4 | 1.14 | 0.0066 | 0.0221 | 0.0446 | 0.0000 | 7.20 |
| 5 | 1.17 | 0.0153 | 0.0507 | 0.1024 | 0.0001 | 3.13 |
| 6 | 1.41 | 0.0051 | 0.0165 | 0.0333 | 0.0005 | 9.36 |
| 7 | 1.67 | 0.0061 | 0.0202 | 0.0410 | 0.0005 | 7.69 |
| 8 | 1.72 | 0.0095 | 0.0311 | 0.0629 | 0.0002 | 5.08 |
| 9 | 1.76 | 0.0119 | 0.0395 | 0.0798 | 0.0002 | 4.00 |
| 10 | 1.86 | 0.0101 | 0.0336 | 0.0678 | 0.0001 | 4.72 |
| 11 | 1.91 | 0.0074 | 0.0235 | 0.0474 | 0.0001 | 6.74 |
| 12 | 1.97 | 0.0195 | 0.0618 | 0.1244 | 0.0004 | 2.56 |
| 13 | 2.08 | 0.0107 | 0.0334 | 0.0672 | 0.0005 | 4.69 |
| 14 | 2.29 | 0.0111 | 0.0366 | 0.0743 | 0.0007 | 4.27 |
| 15 | 2.42 | 0.0360 | 0.1097 | 0.2199 | 0.0002 | 1.45 |
| 16 | 2.44 | 0.0203 | 0.0687 | 0.1392 | 0.0003 | 2.31 |
| 17 | 2.61 | 0.0692 | 0.2072 | 0.4143 | 0.0004 | 0.767 |
| 18 | 2.62 | 0.0302 | 0.0915 | 0.1836 | 0.0003 | 1.73 |
| 19 | 2.75 | 0.0314 | 0.0968 | 0.1941 | 0.0002 | 1.64 |
| 20 | 3.40 | 0.0374 | 0.1147 | 0.2305 | 0.0002 | 1.39 |
| 21 | 3.70 | 0.0829 | 0.2401 | 0.4787 | 0.0001 | 0.662 |
| 22 | 3.77 | 0.0476 | 0.1396 | 0.2791 | 0.0001 | 1.14 |
| 23 | 3.84 | 0.0206 | 0.0705 | 0.1443 | 0.0001 | 2.25 |
| 24 | 3.92 | 0.0224 | 0.0793 | 0.1646 | 0.0006 | 1.99 |
| 25 | 4.32 | 0.0258 | 0.0756 | 0.1511 | 0.0009 | 2.08 |
| 26 | 4.56 | 0.0336 | 0.1095 | 0.2220 | 0.0004 | 1.45 |
| 27 | 4.70 | 0.0212 | 0.0763 | 0.1566 | 0.0000 | 2.09 |
| 28 | 4.78 | 0.0198 | 0.0752 | 0.1575 | 0.0000 | 2.12 |
| 29 | 5.13 | 0.0306 | 0.0884 | 0.1770 | 0.0031 | 1.74 |
| 30 | 5.54 | 0.0269 | 0.0791 | 0.1584 | 0.0034 | 1.93 |
| 31 | 7.45 | 0.1496 | 0.4747 | 0.9585 | 0.0003 | 0.335 |
| 32 | 7.57 | 0.1341 | 0.4112 | 0.8311 | 0.0003 | 0.387 |
| 33 | 8.66 | 0.0677 | 0.2187 | 0.4446 | 0.0009 | 0.725 |
| 34 | 11.17 | 0.0874 | 0.2645 | 0.5324 | 0.0002 | 0.601 |
| 35 | 11.75 | 0.1881 | 0.4684 | 0.9170 | 0.0004 | 0.339 |
| 36 | 13.36 | 0.1102 | 0.2319 | 0.4413 | 0.0316 | 0.604 |

Over the whole mesh at 300 K, with the branches numbered by frequency and the means weighted by heat capacity:

| Branch | Mean THz | Heat capacity (kJ/(m³ K)) | Mean speed (km/s) | Mean width (THz) | Particle conductivity (mW/(m K)) |
| --- | --- | --- | --- | --- | --- |
| 1 | 0.88 | 34.1 | 0.890 | 0.0304 | 151.0 |
| 2 | 1.01 | 34.0 | 0.928 | 0.0309 | 155.6 |
| 3 | 1.20 | 34.0 | 0.843 | 0.0363 | 131.2 |
| 4 | 1.34 | 34.0 | 0.615 | 0.0366 | 39.0 |
| 5 | 1.46 | 34.0 | 0.541 | 0.0320 | 32.5 |
| 6 | 1.55 | 34.0 | 0.431 | 0.0326 | 14.6 |
| 7 | 1.64 | 34.0 | 0.422 | 0.0319 | 13.1 |
| 8 | 1.72 | 34.0 | 0.523 | 0.0310 | 20.9 |
| 9 | 1.82 | 33.9 | 0.548 | 0.0346 | 20.3 |
| 10 | 1.94 | 33.9 | 0.545 | 0.0373 | 19.0 |
| 11 | 2.07 | 33.9 | 0.520 | 0.0416 | 14.2 |
| 12 | 2.19 | 33.8 | 0.535 | 0.0481 | 13.6 |
| 13 | 2.27 | 33.8 | 0.548 | 0.0577 | 12.7 |
| 14 | 2.37 | 33.8 | 0.431 | 0.0645 | 7.4 |
| 15 | 2.46 | 33.7 | 0.451 | 0.0739 | 7.0 |
| 16 | 2.56 | 33.7 | 0.529 | 0.0848 | 8.3 |
| 17 | 2.71 | 33.6 | 0.635 | 0.0947 | 12.0 |
| 18 | 2.92 | 33.6 | 0.643 | 0.1021 | 10.5 |
| 19 | 3.04 | 33.5 | 0.659 | 0.0938 | 11.1 |
| 20 | 3.27 | 33.4 | 0.583 | 0.0955 | 9.0 |
| 21 | 3.38 | 33.3 | 0.721 | 0.1056 | 12.8 |
| 22 | 3.62 | 33.2 | 0.429 | 0.1590 | 3.0 |
| 23 | 3.77 | 33.2 | 0.604 | 0.1296 | 6.9 |
| 24 | 4.00 | 33.0 | 0.438 | 0.1062 | 5.0 |
| 25 | 4.17 | 32.9 | 0.503 | 0.0895 | 6.4 |
| 26 | 4.28 | 32.9 | 0.525 | 0.0891 | 6.9 |
| 27 | 4.46 | 32.8 | 0.580 | 0.1024 | 7.7 |
| 28 | 4.95 | 32.4 | 0.542 | 0.1141 | 6.9 |
| 29 | 5.28 | 32.2 | 0.602 | 0.1033 | 7.8 |
| 30 | 5.65 | 31.9 | 0.293 | 0.0977 | 1.7 |
| 31 | 8.06 | 29.8 | 1.910 | 0.4478 | 17.3 |
| 32 | 8.57 | 29.3 | 1.479 | 0.3699 | 15.0 |
| 33 | 9.35 | 28.4 | 1.612 | 0.4155 | 12.7 |
| 34 | 10.90 | 26.7 | 1.266 | 0.2553 | 12.0 |
| 35 | 12.36 | 24.9 | 1.434 | 0.4753 | 7.5 |
| 36 | 13.37 | 23.7 | 0.312 | 0.4305 | 0.4 |

The heat capacity comes to 1.17 MJ/(m³ K), and the last column to 0.833 W/(m K). The mean mode moves at 0.68 km/s and has a width of 0.12 THz, against a mean spacing between branches of 13.61/36 = 0.38 THz. Weighted by the particle conductivity, the median speed is 1.50 km/s, the median lifetime 6.4 ps and the median mean free path 7.7 nm.

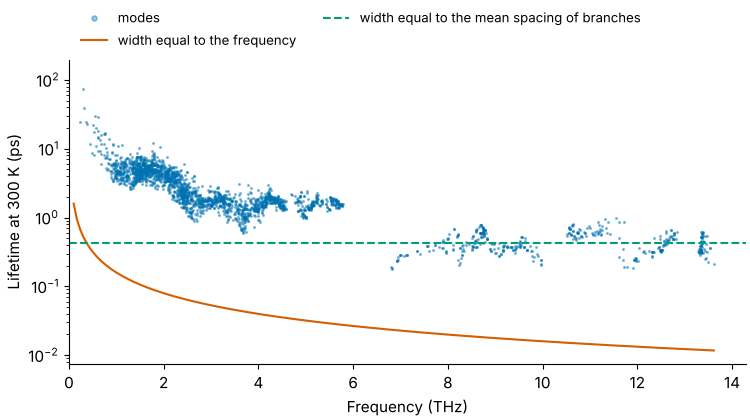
The lifetimes at 300 K of 2,500 modes of S1, picked at random from the mesh's distinct wave vectors. Modes below the dashed line overlap their neighbours, as do some above it where branches crowd. Below the solid line a mode would hardly oscillate, and none of those drawn lies there.

#### The conductivity

Conductivities are in W/(m K). x, y and z are the Cartesian axes in which the conventional cell's unit vectors are a = (1.000, 0.000, 0.000), b = (0.000, 1.000, 0.000), c = (−0.332, 0.000, 0.943).

| T (K) | xx | yy | zz | yz | xz | xy | Mean as particles | Mean between branches | Mean in total | Width ÷ frequency, capped at 100%, mean by heat capacity |
| --- | --- | --- | --- | --- | --- | --- | --- | --- | --- | --- |
| 50 | 5.266 | 7.038 | 3.444 | 0.000 | 0.109 | 0.000 | 5.215 | 0.034 | 5.249 | 0.4% |
| 100 | 2.540 | 3.410 | 1.596 | 0.000 | 0.034 | 0.000 | 2.445 | 0.070 | 2.515 | 0.9% |
| 150 | 1.768 | 2.354 | 1.080 | 0.000 | 0.020 | 0.000 | 1.639 | 0.095 | 1.734 | 1.3% |
| 200 | 1.389 | 1.829 | 0.837 | 0.000 | 0.014 | 0.000 | 1.238 | 0.113 | 1.352 | 1.8% |
| 300 | 1.007 | 1.299 | 0.605 | 0.000 | 0.009 | 0.000 | 0.833 | 0.137 | 0.970 | 2.8% |
| 400 | 0.813 | 1.032 | 0.494 | 0.000 | 0.007 | 0.000 | 0.627 | 0.152 | 0.780 | 3.8% |
| 500 | 0.697 | 0.872 | 0.430 | 0.000 | 0.006 | 0.000 | 0.503 | 0.163 | 0.666 | 4.7% |
| 600 | 0.619 | 0.765 | 0.388 | 0.000 | 0.005 | 0.000 | 0.420 | 0.171 | 0.591 | 5.7% |
| 750 | 0.540 | 0.658 | 0.348 | 0.000 | 0.004 | 0.000 | 0.336 | 0.179 | 0.516 | 7.1% |
| 900 | 0.488 | 0.587 | 0.323 | 0.000 | 0.003 | 0.000 | 0.280 | 0.185 | 0.466 | 8.5% |

At 300 K the principal values are 0.605, 1.01 and 1.30, and the terms between branches give 14% of the mean. From 300 to 600 K the mean goes as T to the power −0.72, where particles with a classical heat capacity would give −1. The value at 50 K hangs on few modes, and is the least sure.

With the heat capacity C, the mean conductivity gives the diffusivity κ/C, which sets how fast a change of temperature spreads, and the effusivity √(κC), which sets how much heat a surface takes up.

| T (K) | κ (W/(m K)) | C (MJ/(m³ K)) | Diffusivity (mm²/s) | Effusivity (W √s/(m² K)) |
| --- | --- | --- | --- | --- |
| 100 | 2.52 | 0.907 | 2.77 | 1510 |
| 300 | 0.970 | 1.17 | 0.831 | 1060 |
| 600 | 0.591 | 1.21 | 0.487 | 850 |

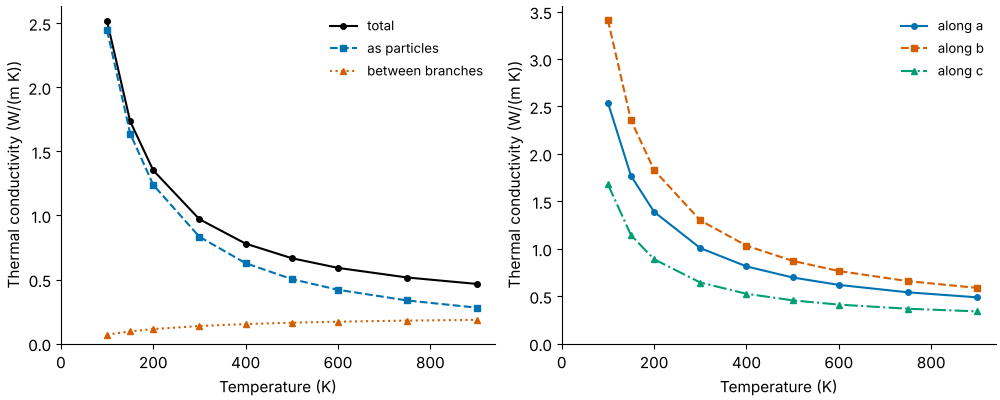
The lattice's thermal conductivity of S1, from the first run (on a mesh, with Lorentzian lines), as the mean over directions with its two parts (left), and in total along the conventional cell's axes (right).

#### Which phonons carry it

| Frequency (THz) | Particle conductivity at 300 K (mW/(m K)) |
| --- | --- |
| 0.00 to 0.68 | 237.0 |
| 0.68 to 1.36 | 250.1 |
| 1.36 to 2.04 | 113.3 |
| 2.04 to 2.72 | 66.3 |
| 2.72 to 3.40 | 44.1 |
| 3.40 to 4.09 | 19.6 |
| 4.09 to 4.77 | 21.4 |
| 4.77 to 5.45 | 13.3 |
| 5.45 to 6.13 | 3.1 |
| 6.13 to 6.81 | 0.0 |
| 6.81 to 7.49 | 4.1 |
| 7.49 to 8.17 | 12.7 |
| 8.17 to 8.85 | 14.8 |
| 8.85 to 9.53 | 10.8 |
| 9.53 to 10.21 | 2.6 |
| 10.21 to 10.89 | 3.1 |
| 10.89 to 11.57 | 7.7 |
| 11.57 to 12.26 | 4.7 |
| 12.26 to 12.94 | 4.0 |
| 12.94 to 13.62 | 0.4 |

| Mean free path up to (nm) | Share of the particle conductivity |
| --- | --- |
| 0.48 | 1.0% |
| 0.96 | 6.4% |
| 1.9 | 21.0% |
| 3.9 | 37.0% |
| 7.7 | 50.0% |
| 15 | 61.7% |
| 31 | 73.0% |
| 62 | 85.8% |
| 124 | 92.9% |

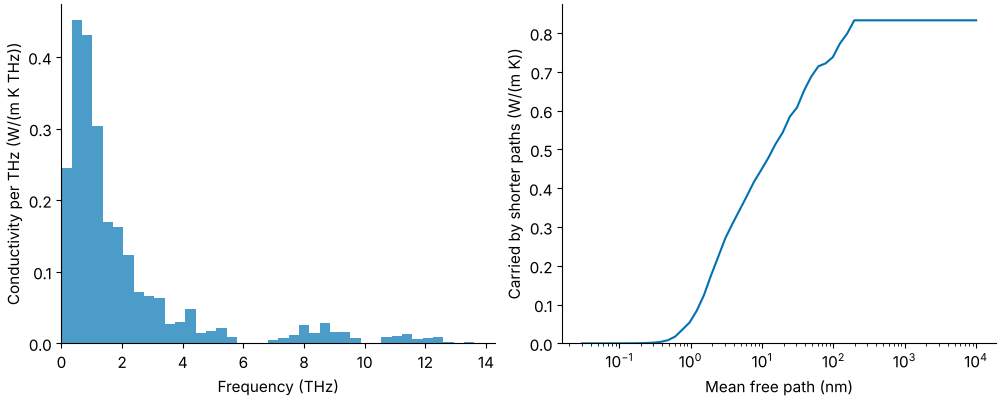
Which phonons of S1 carry the particle part of the conductivity at 300 K, by frequency (left) and accumulated over mean free path (right). Half of it comes from under 1.1 THz, and half from paths shorter than 7.7 nm.

Walls a distance L apart add a rate of about v/L to each mode. This is the mean conductivity with them, taking the terms between branches as unchanged, beside that of an isotopically pure crystal.

| T (K) | Large crystal | L = 10 nm | L = 30 nm | L = 100 nm | L = 1,000 nm | No isotopes |
| --- | --- | --- | --- | --- | --- | --- |
| 100 | 2.52 | 0.791 | 1.21 | 1.68 | 2.31 | 2.54 |
| 300 | 0.970 | 0.574 | 0.713 | 0.836 | 0.949 | 0.973 |
| 600 | 0.591 | 0.439 | 0.501 | 0.550 | 0.585 | 0.591 |

#### Convergence

At 300 K, as means over directions in W/(m K):

| Run | Wave vectors | Range of the constants (Å) | As particles | Between branches | Total |
| --- | --- | --- | --- | --- | --- |
| Main | 650 | 6.81 | 0.833 | 0.137 | 0.970 |
| Coarser mesh | 288 | 6.81 | 0.785 | 0.140 | 0.925 |
| Coarser mesh and shorter range | 288 | 5.54 | 0.911 | 0.136 | 1.047 |

The runs' differences give an error bar on the mean at 300 K. Where the finer mesh gives more, what a mesh misses is taken to go as its spacing.

| Source | Arithmetic | Change (W/(m K)) |
| --- | --- | --- |
| Mesh, carried on to an endless one | (0.970 − 0.925)/(∛(650/288) − 1) | 0.144 |
| Range of the constants | 1.047 − 0.925 | 0.122 |

The root of the sum of their squares is 0.189 W/(m K).

A finite mesh misses the longest sound waves, and relaxation times treat collisions that keep the crystal momentum as if they resisted the flow. Both tend to make the value too low, and leaving out four-phonon scattering and defects makes it too high.

### The polymorph's values

At 300 K the mean is 0.97 ± 0.19 W/(m K). That bar is the mean's alone, and covers the mesh and the range of the third-order constants, but those constants weren't tested against DFT for S1. It doesn't cover the harmonic supercell's size, four-phonon scattering, the shift of frequencies with temperature or defects, which may matter more.

At 300 K S1 conducts 1.01, 1.30 and 0.644 W/(m K) along its conventional axes a, b and c. Half of its particle part comes from mean free paths under 7.7 nm, and grains of 30 nm would bring the mean down to 0.713 W/(m K).

For Rb in S1 42% of the rms force isn't harmonic at 600 K, so that element's motion is rough from there. No separate long-range electric term is added to the phonons, so the splitting of longitudinal from transverse optical modes is missing at Γ and rough near it. The values are for a perfect crystal, and assume that the phase survives at each temperature.



Further known sources of error: the mesh of k-points or wave vectors.

## Powder patterns and thermal motion of polymorph S1

DFT here is VASP in r²SCAN+rVV10.

The phonons here are calculated in the learned interatomic potential that was used for the structure search.

A powder pattern is how a laboratory would recognise the phase. The lines' places follow from the cell by Bragg's law, λ = 2d sin θ, and their strengths from the structure factor F = Σ f·exp(−2π² g·U·g)·exp(2πi g·r), summed over the atoms. Here g is the reciprocal vector of length 1/d, r an atom's place, U its tensor of mean square displacements, and f its scattering strength. For X-rays f starts at the atomic number and falls with sin θ/λ, and for neutrons it's a fixed length, which doesn't grow with the atomic number. Both come from standard tables for neutral, natural atoms. The wavelength is set to λ = 1.5406 Å (copper Kα₁) throughout.

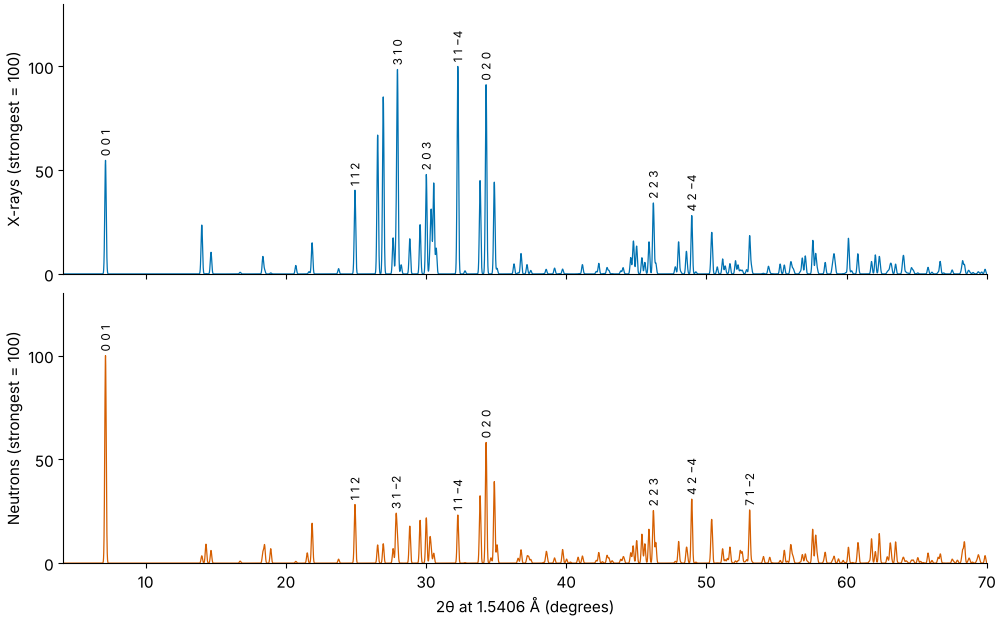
The calculated powder pattern of S1, for X-rays (top) and neutrons (bottom). Lines are given a full width of 0.12°, and some strong peaks are labelled, in the conventional cell of S1, by the reflection that adds the most at their top.

### Polymorph S1

DFT's static cell, in C2/m, has a = 12.730, b = 5.207 and c = 12.984 Å, with α = 90.0°, β = 109.5° and γ = 90.0°. The thermal strain comes from the learned potential's phonons in twelve strained cells. To first order it is the elastic compliance times Σ E·γ/V, where E is a mode's energy with its zero-point part, γ its Grüneisen tensor and V the volume. At 300 K that gives 0.57%, 0.37% and 1.07% along a, b and c. The cell then has a = 12.803, b = 5.227 and c = 13.123 Å, with α = 90.0°, β = 109.5° and γ = 90.0°, which is 2.0% larger in volume. The fractional coordinates are left as DFT's.

#### Thermal motion

An atom of mass m has U = Σ E·e·e*/(m·ω²), averaged over the mesh's wave vectors and summed over the branches, where E is a mode's energy with its zero-point part and e the atom's part of its eigenvector. These come from the learned potential's harmonic phonons, on a mesh of 16×12×6. A finite mesh misses a little of the longest waves' motion. At 300 K the distinct sites have the following, in Å², with B = 8π²U for the mean.

| Element and Wyckoff letter | x | y | z | Least U | Middle | Greatest | Mean U | B |
| --- | --- | --- | --- | --- | --- | --- | --- | --- |
| N i | 0.6432 | 0.5000 | 0.5045 | 0.0119 | 0.0137 | 0.0195 | 0.0150 | 1.19 |
| As i | 0.3535 | 0.0000 | 0.2159 | 0.0133 | 0.0173 | 0.0314 | 0.0207 | 1.63 |
| Rb i | 0.1543 | 0.5000 | 0.2407 | 0.0251 | 0.0342 | 0.0406 | 0.0333 | 2.63 |
| Rb i | 0.3631 | 0.5000 | 0.0407 | 0.0247 | 0.0281 | 0.0415 | 0.0314 | 2.48 |
| Sr i | 0.6837 | 0.0000 | 0.5429 | 0.0097 | 0.0119 | 0.0218 | 0.0145 | 1.14 |
| Sr i | 0.5412 | 0.5000 | 0.6400 | 0.0122 | 0.0130 | 0.0146 | 0.0132 | 1.05 |

| T (K) | Mean U of N | Mean U of As | Mean U of Rb | Mean U of Sr |
| --- | --- | --- | --- | --- |
| 0 | 0.0044 | 0.0027 | 0.0036 | 0.0020 |
| 100 | 0.0069 | 0.0073 | 0.0112 | 0.0050 |
| 200 | 0.0107 | 0.0139 | 0.0217 | 0.0094 |
| 300 | 0.0150 | 0.0207 | 0.0324 | 0.0139 |
| 400 | 0.0195 | 0.0274 | 0.0431 | 0.0184 |
| 600 | 0.0287 | 0.0411 | 0.0645 | 0.0275 |
| 900 | 0.0426 | 0.0615 | 0.0967 | 0.0412 |

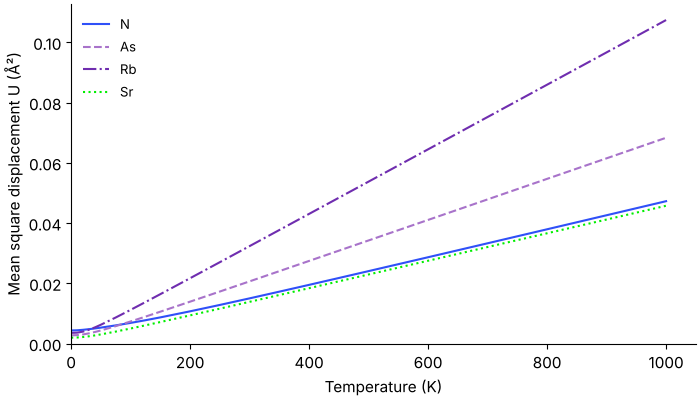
The harmonic mean square displacement along one direction in S1, averaged over directions and over each element's atoms. What remains at 0 K is zero-point motion.

#### The strongest X-ray line, worked through

For 1 1 −4, d = 2.7720 Å, so 2θ = 32.27° and sin θ/λ = 0.1804 per Å. Each element's sum is over its atoms in the calculated cell of 12, and holds their phases and thermal factors.

| Element | f (electrons) | Sum, real part | Imaginary part |
| --- | --- | --- | --- |
| N | 4.88 | 1.350 | 0.000 |
| As | 27.01 | −1.913 | 0.000 |
| Rb | 30.29 | −1.223 | 0.000 |
| Sr | 30.84 | −3.828 | 0.000 |

Adding f times each sum gives |F| = 200.2 electrons. The line's strength is |F|² times the number of equivalent reflections, 4, times the Lorentz and polarisation factor (1 + cos²2θ)/(sin²θ·cos θ) = 23.1. Neutrons have the same form without the factor 1 + cos²2θ.

#### Lines

From 2θ = 3.1° to 70°, 158 distinct reflections reach 1% of the strongest for X-rays or for neutrons. These are the 150 strongest. Reflections that overlap are listed apart.

| h k l | d (Å) | 2θ (°) | Equivalents | X-ray F (electrons) | X-ray strength (strongest = 100) | Neutron F (fm) | Neutron strength (strongest = 100) |
| --- | --- | --- | --- | --- | --- | --- | --- |
| 0 0 1 | 12.3717 | 7.14 | 2 | 44.4 | 54.7 | 23.8 | 100.0 |
| 2 0 −1 | 6.3176 | 14.01 | 2 | 57.6 | 23.6 | 8.7 | 3.5 |
| 0 0 2 | 6.1858 | 14.31 | 2 | 4.6 | 0.1 | 14.3 | 9.1 |
| 2 0 0 | 6.0353 | 14.67 | 2 | 40.2 | 10.4 | 12.0 | 6.1 |
| 2 0 1 | 4.8270 | 18.37 | 2 | 45.1 | 8.3 | 13.6 | 5.1 |
| 1 1 0 | 4.7963 | 18.48 | 4 | 15.2 | 1.9 | 12.7 | 8.6 |
| 1 1 −1 | 4.6861 | 18.92 | 4 | 8.2 | 0.5 | 11.7 | 7.0 |
| 1 1 1 | 4.2847 | 20.71 | 4 | 25.3 | 4.1 | 4.4 | 0.8 |
| 0 0 3 | 4.1239 | 21.53 | 2 | 1.6 | 0.0 | 15.8 | 4.9 |
| 1 1 −2 | 4.0598 | 21.88 | 4 | 51.4 | 15.0 | 22.3 | 19.2 |
| 2 0 2 | 3.7410 | 23.76 | 2 | 32.7 | 2.6 | 10.8 | 1.9 |
| 1 1 2 | 3.5683 | 24.93 | 4 | 96.6 | 40.3 | 30.7 | 28.3 |
| 1 1 −3 | 3.3544 | 26.55 | 4 | 132.9 | 66.9 | 18.1 | 8.8 |
| 3 1 −1 | 3.3057 | 26.95 | 4 | 152.4 | 85.2 | 19.0 | 9.4 |
| 2 0 −4 | 3.2231 | 27.65 | 2 | 100.0 | 17.4 | 23.9 | 7.0 |
| 3 1 −2 | 3.1990 | 27.87 | 4 | 67.8 | 15.7 | 30.2 | 22.1 |
| 3 1 0 | 3.1882 | 27.96 | 4 | 151.8 | 78.2 | 19.8 | 9.4 |
| 4 0 −1 | 3.1865 | 27.98 | 2 | 104.7 | 18.6 | 8.8 | 0.9 |
| 4 0 −2 | 3.1588 | 28.23 | 2 | 51.5 | 4.4 | 2.6 | 0.1 |
| 0 0 4 | 3.0929 | 28.84 | 2 | 103.3 | 16.9 | 39.6 | 17.8 |
| 4 0 0 | 3.0176 | 29.58 | 2 | 125.6 | 23.7 | 43.6 | 20.6 |
| 2 0 3 | 2.9741 | 30.02 | 2 | 181.3 | 47.9 | 45.5 | 21.8 |
| 4 0 −3 | 2.9485 | 30.29 | 2 | 82.3 | 9.7 | 33.5 | 11.6 |
| 1 1 3 | 2.9403 | 30.38 | 4 | 100.4 | 28.6 | 14.7 | 4.5 |
| 3 1 −3 | 2.9237 | 30.55 | 4 | 124.8 | 43.7 | 15.3 | 4.8 |
| 3 1 1 | 2.9073 | 30.73 | 4 | 66.7 | 12.3 | 0.7 | 0.0 |
| 1 1 −4 | 2.7720 | 32.27 | 4 | 200.2 | 100.0 | 35.5 | 23.2 |
| 4 0 1 | 2.7296 | 32.78 | 2 | 35.2 | 1.5 | 5.4 | 0.3 |
| 4 0 −4 | 2.6454 | 33.86 | 2 | 200.1 | 45.0 | 62.1 | 32.5 |
| 2 0 −5 | 2.6160 | 34.25 | 2 | 37.2 | 1.5 | 7.9 | 0.5 |
| 0 2 0 | 2.6133 | 34.29 | 2 | 286.7 | 89.9 | 83.8 | 57.8 |
| 3 1 −4 | 2.5879 | 34.63 | 4 | 2.2 | 0.0 | 12.6 | 2.6 |
| 3 1 2 | 2.5708 | 34.87 | 4 | 144.8 | 44.2 | 49.6 | 39.3 |
| 0 2 1 | 2.5569 | 35.07 | 4 | 35.9 | 2.7 | 23.6 | 8.8 |
| 0 0 5 | 2.4743 | 36.28 | 2 | 70.8 | 4.8 | 2.2 | 0.0 |
| 1 1 4 | 2.4554 | 36.57 | 4 | 17.5 | 0.6 | 12.7 | 2.4 |
| 2 0 4 | 2.4418 | 36.78 | 2 | 102.4 | 9.8 | 29.9 | 6.5 |
| 2 2 −1 | 2.4148 | 37.20 | 4 | 48.2 | 4.3 | 8.9 | 1.1 |
| 4 0 2 | 2.4135 | 37.23 | 2 | 17.2 | 0.3 | 17.4 | 2.1 |
| 0 2 2 | 2.4073 | 37.32 | 4 | 3.4 | 0.0 | 14.2 | 2.8 |
| 2 2 0 | 2.3981 | 37.47 | 4 | 30.5 | 1.7 | 11.3 | 1.8 |
| 4 0 −5 | 2.3323 | 38.57 | 2 | 51.1 | 2.2 | 26.4 | 4.6 |
| 1 1 −5 | 2.3282 | 38.64 | 4 | 4.4 | 0.0 | 13.1 | 2.3 |
| 2 2 1 | 2.2981 | 39.17 | 4 | 39.5 | 2.6 | 13.9 | 2.5 |
| 3 1 −5 | 2.2662 | 39.74 | 4 | 38.5 | 2.3 | 22.9 | 6.6 |
| 3 1 3 | 2.2509 | 40.02 | 4 | 6.7 | 0.1 | 12.6 | 2.0 |
| 0 2 3 | 2.2074 | 40.85 | 4 | 1.8 | 0.0 | 15.5 | 2.9 |
| 5 1 0 | 2.1916 | 41.16 | 4 | 55.2 | 4.5 | 17.0 | 3.4 |
| 2 2 2 | 2.1424 | 42.15 | 4 | 29.6 | 1.2 | 10.9 | 1.3 |
| 6 0 −2 | 2.1338 | 42.32 | 2 | 86.2 | 5.1 | 30.2 | 5.1 |
| 6 0 −3 | 2.1059 | 42.91 | 2 | 67.7 | 3.1 | 26.0 | 3.7 |
| 6 0 −1 | 2.0997 | 43.04 | 2 | 50.1 | 1.7 | 21.4 | 2.5 |
| 1 1 5 | 2.0891 | 43.27 | 4 | 10.0 | 0.1 | 10.4 | 1.2 |
| 2 0 5 | 2.0609 | 43.90 | 2 | 43.6 | 1.2 | 16.6 | 1.4 |
| 5 1 1 | 2.0539 | 44.05 | 4 | 48.7 | 3.0 | 15.1 | 2.4 |
| 4 0 −6 | 2.0505 | 44.13 | 2 | 16.5 | 0.2 | 18.1 | 1.7 |
| 2 2 −4 | 2.0299 | 44.60 | 4 | 80.2 | 7.9 | 22.1 | 5.0 |
| 6 0 −4 | 2.0226 | 44.77 | 2 | 120.5 | 8.8 | 39.6 | 8.0 |
| 4 2 −1 | 2.0207 | 44.82 | 4 | 85.3 | 8.8 | 7.5 | 0.6 |
| 4 2 −2 | 2.0135 | 44.98 | 4 | 44.0 | 2.3 | 2.7 | 0.1 |
| 6 0 0 | 2.0118 | 45.03 | 2 | 140.0 | 11.7 | 46.3 | 10.8 |
| 0 2 4 | 1.9962 | 45.40 | 4 | 81.5 | 7.8 | 37.1 | 13.7 |
| 3 1 −6 | 1.9873 | 45.61 | 4 | 69.3 | 5.6 | 30.7 | 9.3 |
| 4 2 0 | 1.9755 | 45.90 | 4 | 100.3 | 11.5 | 40.9 | 16.3 |
| 3 1 4 | 1.9745 | 45.93 | 4 | 61.5 | 4.3 | 2.0 | 0.0 |
| 2 2 3 | 1.9631 | 46.21 | 4 | 149.6 | 25.2 | 42.9 | 17.8 |
| 5 1 −5 | 1.9616 | 46.24 | 4 | 98.3 | 10.9 | 30.8 | 9.1 |
| 4 2 −3 | 1.9557 | 46.39 | 4 | 67.6 | 5.1 | 32.0 | 9.8 |
| 6 0 −5 | 1.9020 | 47.78 | 2 | 81.2 | 3.4 | 13.8 | 0.9 |
| 5 1 2 | 1.8932 | 48.02 | 4 | 122.3 | 15.5 | 34.0 | 10.4 |
| 2 0 −7 | 1.8729 | 48.57 | 2 | 142.9 | 10.3 | 36.9 | 6.0 |
| 4 0 4 | 1.8705 | 48.64 | 2 | 52.6 | 1.4 | 27.3 | 3.3 |
| 4 2 −4 | 1.8591 | 48.95 | 4 | 168.5 | 28.1 | 59.4 | 30.8 |
| 4 0 −7 | 1.8110 | 50.35 | 2 | 124.2 | 7.2 | 48.4 | 9.8 |
| 1 1 6 | 1.8093 | 50.40 | 4 | 127.4 | 15.0 | 40.8 | 13.9 |
| 0 2 5 | 1.7967 | 50.77 | 4 | 60.5 | 3.3 | 1.7 | 0.0 |
| 2 2 4 | 1.7842 | 51.16 | 4 | 89.8 | 7.2 | 29.2 | 6.9 |
| 2 0 6 | 1.7782 | 51.34 | 2 | 93.2 | 3.9 | 19.9 | 1.6 |
| 4 2 2 | 1.7730 | 51.50 | 4 | 14.1 | 0.2 | 16.8 | 2.3 |
| 0 0 7 | 1.7674 | 51.68 | 2 | 106.7 | 5.0 | 43.9 | 7.7 |
| 3 1 −7 | 1.7548 | 52.07 | 4 | 86.1 | 6.4 | 11.7 | 1.1 |
| 6 0 2 | 1.7492 | 52.25 | 2 | 101.3 | 4.4 | 17.5 | 1.2 |
| 3 1 5 | 1.7442 | 52.42 | 4 | 46.7 | 1.8 | 27.7 | 6.0 |
| 4 2 −5 | 1.7401 | 52.55 | 4 | 46.1 | 1.8 | 26.2 | 5.3 |
| 5 1 3 | 1.7304 | 52.87 | 4 | 49.7 | 2.1 | 14.7 | 1.7 |
| 7 1 −2 | 1.7238 | 53.08 | 4 | 148.5 | 18.1 | 56.7 | 24.6 |
| 7 1 −3 | 1.7202 | 53.20 | 4 | 66.4 | 3.6 | 3.1 | 0.1 |
| 7 1 −1 | 1.6947 | 54.07 | 4 | 18.3 | 0.3 | 20.4 | 3.1 |
| 7 1 −4 | 1.6845 | 54.42 | 4 | 67.7 | 3.6 | 3.4 | 0.1 |
| 1 3 −2 | 1.6819 | 54.52 | 4 | 31.0 | 0.7 | 19.5 | 2.8 |
| 4 0 5 | 1.6610 | 55.26 | 2 | 112.7 | 4.8 | 19.0 | 1.3 |
| 6 2 −2 | 1.6528 | 55.56 | 4 | 76.0 | 4.3 | 29.5 | 6.2 |
| 1 3 2 | 1.6409 | 56.00 | 4 | 61.6 | 2.8 | 26.5 | 4.9 |
| 6 2 −3 | 1.6397 | 56.04 | 4 | 61.7 | 2.8 | 25.8 | 4.7 |
| 6 2 −1 | 1.6368 | 56.15 | 4 | 43.6 | 1.4 | 20.7 | 3.0 |
| 2 0 −8 | 1.6349 | 56.22 | 2 | 67.0 | 1.6 | 18.4 | 1.2 |
| 1 3 −3 | 1.6185 | 56.84 | 4 | 95.5 | 6.4 | 15.9 | 1.7 |
| 2 2 5 | 1.6182 | 56.85 | 4 | 38.9 | 1.1 | 16.3 | 1.8 |
| 4 2 −6 | 1.6132 | 57.04 | 4 | 15.6 | 0.2 | 18.0 | 2.2 |
| 3 3 −1 | 1.6130 | 57.05 | 4 | 110.4 | 8.5 | 16.8 | 1.9 |
| 3 3 −2 | 1.6001 | 57.55 | 4 | 37.7 | 1.0 | 25.2 | 4.3 |
| 6 2 −4 | 1.5995 | 57.58 | 4 | 101.0 | 7.0 | 37.0 | 9.2 |
| 8 0 −3 | 1.5995 | 57.58 | 2 | 35.3 | 0.4 | 20.3 | 1.4 |
| 3 3 0 | 1.5988 | 57.61 | 4 | 113.1 | 8.7 | 18.1 | 2.2 |
| 6 2 0 | 1.5941 | 57.79 | 4 | 119.3 | 9.6 | 43.8 | 12.8 |
| 1 1 7 | 1.5914 | 57.90 | 4 | 60.1 | 2.4 | 22.8 | 3.5 |
| 5 1 4 | 1.5771 | 58.47 | 4 | 91.3 | 5.5 | 27.7 | 5.0 |
| 1 3 3 | 1.5646 | 58.99 | 4 | 75.6 | 3.7 | 13.6 | 1.2 |
| 3 1 −8 | 1.5630 | 59.05 | 4 | 41.0 | 1.1 | 0.1 | 0.0 |
| 3 3 −3 | 1.5620 | 59.09 | 4 | 91.9 | 5.4 | 13.5 | 1.2 |
| 2 0 7 | 1.5615 | 59.12 | 2 | 64.8 | 1.4 | 25.1 | 2.0 |
| 7 1 1 | 1.5604 | 59.16 | 4 | 49.7 | 1.6 | 1.1 | 0.0 |
| 3 3 1 | 1.5595 | 59.20 | 4 | 51.1 | 1.7 | 0.6 | 0.0 |
| 3 1 6 | 1.5542 | 59.42 | 4 | 11.3 | 0.1 | 17.9 | 2.1 |
| 0 0 8 | 1.5465 | 59.75 | 2 | 21.9 | 0.2 | 20.3 | 1.3 |
| 6 2 −5 | 1.5378 | 60.12 | 4 | 70.3 | 3.1 | 12.9 | 1.0 |
| 1 3 −4 | 1.5376 | 60.13 | 4 | 149.5 | 13.9 | 32.4 | 6.6 |
| 1 1 −8 | 1.5323 | 60.36 | 4 | 49.3 | 1.5 | 3.5 | 0.1 |
| 2 2 −7 | 1.5223 | 60.80 | 4 | 122.9 | 9.1 | 34.7 | 7.5 |
| 4 2 4 | 1.5210 | 60.85 | 4 | 42.1 | 1.1 | 25.3 | 3.9 |
| 3 3 2 | 1.5005 | 61.78 | 4 | 101.4 | 6.0 | 44.1 | 11.7 |
| 5 1 −8 | 1.4946 | 62.05 | 4 | 125.9 | 9.2 | 30.4 | 5.6 |
| 6 0 −8 | 1.4893 | 62.29 | 2 | 63.0 | 1.1 | 24.7 | 1.8 |
| 4 2 −7 | 1.4885 | 62.33 | 4 | 106.6 | 6.5 | 45.9 | 12.6 |
| 4 0 6 | 1.4871 | 62.40 | 2 | 92.0 | 2.4 | 14.6 | 0.6 |
| 6 0 4 | 1.4763 | 62.90 | 2 | 56.1 | 0.9 | 27.5 | 2.2 |
| 8 0 −6 | 1.4743 | 63.00 | 2 | 70.4 | 1.4 | 9.8 | 0.3 |
| 7 1 2 | 1.4719 | 63.11 | 4 | 81.4 | 3.7 | 39.6 | 9.2 |
| 2 2 6 | 1.4701 | 63.20 | 4 | 80.8 | 3.6 | 18.7 | 2.0 |
| 0 2 7 | 1.4640 | 63.49 | 4 | 92.7 | 4.7 | 41.9 | 10.2 |
| 6 2 2 | 1.4536 | 64.00 | 4 | 88.0 | 4.2 | 16.3 | 1.5 |
| 7 1 −7 | 1.4521 | 64.07 | 4 | 114.7 | 7.1 | 19.4 | 2.2 |
| 8 0 1 | 1.4411 | 64.62 | 2 | 105.3 | 2.9 | 22.2 | 1.4 |
| 5 1 5 | 1.4386 | 64.75 | 4 | 57.8 | 1.8 | 16.2 | 1.5 |
| 3 3 −5 | 1.4321 | 65.08 | 4 | 30.8 | 0.5 | 21.7 | 2.6 |
| 1 1 8 | 1.4180 | 65.81 | 4 | 79.1 | 3.2 | 29.7 | 4.9 |
| 5 3 0 | 1.4127 | 66.08 | 4 | 41.0 | 0.8 | 15.3 | 1.3 |
| 3 1 −9 | 1.4044 | 66.53 | 4 | 37.9 | 0.7 | 22.7 | 2.8 |
| 4 2 5 | 1.4018 | 66.67 | 4 | 101.1 | 5.1 | 18.4 | 1.8 |
| 8 0 −7 | 1.4012 | 66.70 | 2 | 67.7 | 1.1 | 32.0 | 2.8 |
| 2 2 −8 | 1.3860 | 67.53 | 4 | 62.9 | 1.9 | 18.7 | 1.9 |
| 5 3 1 | 1.3737 | 68.21 | 4 | 45.0 | 1.0 | 16.2 | 1.4 |
| 9 1 −3 | 1.3726 | 68.28 | 4 | 110.0 | 5.7 | 30.9 | 5.0 |
| 1 1 −9 | 1.3704 | 68.40 | 4 | 94.8 | 4.2 | 40.8 | 8.7 |
| 6 2 3 | 1.3701 | 68.42 | 4 | 13.9 | 0.1 | 14.6 | 1.1 |
| 9 1 −4 | 1.3655 | 68.68 | 4 | 50.0 | 1.2 | 12.8 | 0.9 |
| 8 2 −3 | 1.3642 | 68.75 | 4 | 29.3 | 0.4 | 18.9 | 1.9 |
| 3 3 −6 | 1.3533 | 69.39 | 4 | 47.3 | 1.0 | 26.6 | 3.6 |
| 8 2 −4 | 1.3517 | 69.48 | 4 | 20.2 | 0.2 | 17.0 | 1.5 |
| 5 3 −5 | 1.3451 | 69.88 | 4 | 70.6 | 2.2 | 26.7 | 3.6 |

### Limits

As a test, six supercells were drawn from the harmonic phonons' own distribution of displacements, with zero-point motion. This is the rms force that the harmonic constants miss in them, as a share of the whole, at the first of 100, 300 and 600 K where it passes 40%. The test's supercell is smaller than the phonons', and has harmonic constants of its own. A large share need not shift an element's mean frequency much.

| T (K) | All atoms of S1 | N | As | Rb | Sr |
| --- | --- | --- | --- | --- | --- |
| 600 | 34% | 34% | 36% | 42% | 31% |

Texture, absorption, anomalous scattering and diffuse scattering are left out. For Rb in S1 42% of the rms force isn't harmonic at 600 K, so that element's motion is rough from there. No separate long-range electric term is added to the phonons, so the splitting of longitudinal from transverse optical modes is missing at Γ and rough near it.

The expansion behind the warm cell proved to hang on the size of the strains used to find it, so that cell and its lines' angles are rough.

## Optical properties of Rb2Sr2AsN in polymorph S1

It is one ordered structure, in space group C2/m.

#### Set-up

The cell has 12 atoms, and these vectors in Å, which fix the axes x, y and z and all fractional coordinates: a₁ = (0.0000, -5.2074, 0.0000); a₂ = (-6.3652, 2.6037, 0.0178); a₃ = (-2.0666, 2.6037, -12.2340). The ground state is that of r²SCAN+rVV10 in VASP, at 600 eV on a 5×4×2 mesh, with 116 valence electrons.

```
       N       E                     dE             d eps       ncg     rms          rms(c)
DAV:   1    -0.197115827703E+03   -0.19712E+03   -0.10594E+01  3912   0.126E+01    0.368E+01
DAV:   2    -0.196454670077E+03    0.66116E+00   -0.70300E+00  5665   0.959E+00    0.128E+01
DAV:   3    -0.196448478094E+03    0.61920E-02   -0.26053E+00  4664   0.510E+00    0.111E+01
DAV:   4    -0.196354563733E+03    0.93914E-01   -0.34727E-01  4976   0.231E+00    0.812E+00
DAV:   5    -0.196356440902E+03   -0.18772E-02   -0.34267E-02  5008   0.601E-01    0.851E+00
DAV:   6    -0.196395140765E+03   -0.38700E-01   -0.76312E-01  4720   0.292E+00    0.955E+00
DAV:   7    -0.196358035763E+03    0.37105E-01   -0.62296E-01  4384   0.374E+00    0.163E+01
DAV:   8    -0.196413761933E+03   -0.55726E-01   -0.21231E-01  5360   0.151E+00    0.322E+01
DAV:   9    -0.196338142316E+03    0.75620E-01   -0.35460E-01  4736   0.279E+00    0.385E+00
DAV:  10    -0.196341014282E+03   -0.28720E-02   -0.13706E-02  4408   0.545E-01    0.423E+00
DAV:  11    -0.196339874597E+03    0.11397E-02   -0.12359E-03  5168   0.193E-01    0.360E+00
DAV:  12    -0.196338186316E+03    0.16883E-02   -0.57139E-03  4464   0.310E-01    0.162E+00
DAV:  13    -0.196338039855E+03    0.14646E-03   -0.10225E-03  5633   0.123E-01    0.314E-01
DAV:  14    -0.196338067051E+03   -0.27196E-04   -0.14998E-04  4632   0.515E-02    0.335E-01
DAV:  15    -0.196338058128E+03    0.89228E-05   -0.13075E-05  3018   0.183E-02    0.364E-01
DAV:  16    -0.196338052801E+03    0.53279E-05   -0.11878E-05  3600   0.132E-02    0.458E-01
DAV:  17    -0.196338039759E+03    0.13041E-04   -0.13974E-04  4226   0.501E-02    0.690E-02
DAV:  18    -0.196338046067E+03   -0.63080E-05   -0.18432E-05  3504   0.169E-02    0.721E-02
DAV:  19    -0.196338047865E+03   -0.17976E-05   -0.10096E-06  2010   0.752E-03
   1 F= -.19633805E+03 E0= -.19633805E+03  d E =-.284342E-07
```

Its density was then held while many empty bands were found on other meshes. ε₂ is the sum of the squared dipoles of all the vertical transitions at each energy, integrated by tetrahedra, and ε₁ follows from it by the Kramers–Kronig relation. This treats electrons and holes as independent, so it has no excitons, no local fields and no transitions that need a phonon. These are the optical run's main settings.

```
ENCUT = 600
NBANDS = 183
ISMEAR = -5
SIGMA = 0.03
METAGGA = R2SCAN
LUSE_VDW = True
BPARAM = 11.95
CPARAM = 0.0093
ICHARG = 11
LOPTICS = True
OMEGAMAX = 120
NEDOS = 12001
CSHIFT = 1e-06
```

#### Convergence

On the 6×4×2 mesh VASP's real part begins with the static tensor:

```
  frequency dependent      REAL DIELECTRIC FUNCTION (independent particle, no local field effects) density-density
     E(ev)        X           Y           Z          XY          YZ          ZX
    0.000000    7.971592    6.323796    7.721469   -0.000000    0.000000   -0.806633
```

On the 8×6×3 mesh VASP's real part begins with the static tensor:

```
  frequency dependent      REAL DIELECTRIC FUNCTION (independent particle, no local field effects) density-density
     E(ev)        X           Y           Z          XY          YZ          ZX
    0.000000    7.836265    6.225426    7.616065   -0.000000    0.000000   -0.684311
```

| Mesh | Distinct points | Bands | Complete to (eV) | Least direct gap (eV) | ε₁(0) along x | Along y | Along z | Mean |
| --- | --- | --- | --- | --- | --- | --- | --- | --- |
| 6×4×2 | 25 | 192 | 23.04 | 0.244 | 7.972 | 6.324 | 7.722 | 7.339 |
| 8×6×3 | 74 | 192 | 22.95 | 0.244 | 7.836 | 6.225 | 7.616 | 7.226 |

A run is complete up to its top band's lowest level, measured from the valence top. VASP rounds the number of bands up to suit its processors, so two meshes can have unlike numbers. The finer mesh is the one used from here on. As a check, the static limit was also summed directly from the dipoles at the mesh's points, as ε = 1 + (8π e²/V) Σ w r²/ΔE, where r² is the squared dipole as a mean over x, y and z, with e² = 14.400 eV Å, V = 405.70 Å³ and w each point's weight with its spins. That gives 7.426, against 7.226 from VASP. Up to 20 eV, where both runs are complete, this sum is 7.679 on the coarser mesh and 7.197 on the finer. The table shows how this sum and the oscillator strengths build up with the transitions' energy.

| Up to (eV) | ε₁(0) so far | Electrons' worth of strength |
| --- | --- | --- |
| 1 | 1.582 | 0.10 |
| 2 | 3.091 | 1.13 |
| 3 | 4.372 | 3.51 |
| 4 | 5.301 | 6.77 |
| 5 | 5.875 | 10.18 |
| 6 | 6.282 | 13.76 |
| 7 | 6.483 | 16.24 |
| 8 | 6.636 | 18.80 |
| 10 | 6.852 | 23.75 |
| 12 | 6.932 | 26.55 |
| 14 | 6.981 | 29.01 |
| 16 | 7.045 | 33.24 |
| 18 | 7.121 | 39.68 |
| 20 | 7.197 | 47.77 |
| 22 | 7.281 | 58.71 |
| 24 | 7.334 | 66.83 |
| 26 | 7.378 | 74.98 |
| 28 | 7.399 | 79.27 |
| 30 | 7.410 | 81.98 |
| all | 7.426 | 87.62 |

A complete set of bands would give about the cell's 116 electrons, so 28 are missing, all in transitions above 22.95 eV. One electron's strength at the energy ΔE adds (4π e² ħ²/mV)/ΔE² = 3.40 eV²/ΔE² to the static permittivity. So the permittivity here is too low, by at most 28 × 3.40/22.95² = 0.18, and by less as far as those transitions lie higher.

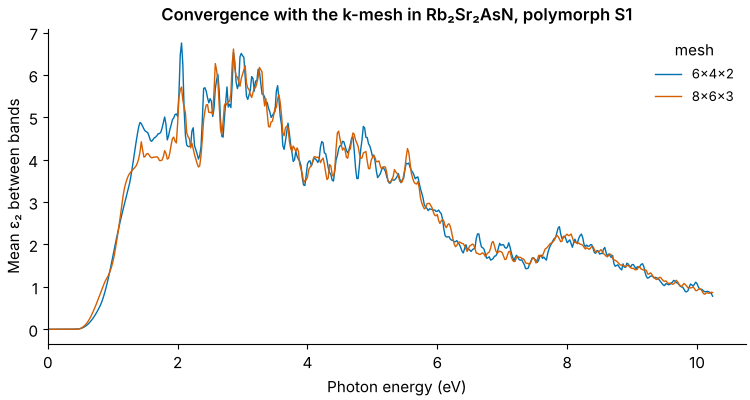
The mean ε₂ of transitions between bands on each k-mesh, as calculated, with no shift and no further smoothing.

#### The gap

The band edges were sought on the finer mesh and in a further run at the held density, at Γ and at the band edges' own points. These are VASP's levels in eV round the gap, where the edges and the least direct gap lie.

```
 k-point     2 :      -0.2029    0.6015    0.6015
  band No.  band energies     occupation
     57       2.0603      2.00000
     58       2.2465      2.00000
     59       3.6876      0.00000
     60       4.3054      0.00000
 k-point     1 :       0.0000    0.0000    0.0000
  band No.  band energies     occupation
     57       1.9870      2.00000
     58       2.1887      2.00000
     59       2.4324      0.00000
     60       3.8056      0.00000
```

So r²SCAN+rVV10 has the valence top at (-0.203, 0.602, 0.602) and the conduction bottom at Γ, and its gap is 2.4324 − 2.2465 = 0.186 eV. The least direct gap is 0.244 eV, at Γ.

A semilocal functional tends to make gaps too narrow, so the levels were calculated again in the hybrid HSE06. A gap needs fewer k-points than a spectrum does. It was run at 500 eV on a 4×3×2 mesh, with the band edges' own points added at no weight where the mesh lacks them. r²SCAN was run first with the same settings and no rVV10, to give the starting orbitals and a gap to compare with.

```
 k-point    15 :      -0.2029    0.6015    0.6015
  band No.  band energies     occupation
     57       2.1018      2.00000
     58       2.2859      2.00000
     59       3.7739      0.00000
     60       4.3818      0.00000
 k-point     1 :       0.0000    0.0000    0.0000
  band No.  band energies     occupation
     57       2.0286      2.00000
     58       2.2294      2.00000
     59       2.5159      0.00000
     60       3.8873      0.00000
```

Its gap is 2.5159 − 2.2859 = 0.230 eV, and its least direct gap among these few points 0.286 eV. The hybrid then took these settings and cycles.

```
ENCUT = 500
NBANDS = 66
GGA = PE
LHFCALC = True
HFSCREEN = 0.20787
PRECFOCK = Fast
```

```
       N       E                     dE             d eps       ncg     rms          rms(c)
DAV:   1    -0.784405495512E+02   -0.78441E+02   -0.37709E+00  2040   0.120E+01    0.146E+01
DAV:   2    -0.784630572078E+02   -0.22508E-01   -0.18802E-01  2976   0.185E+00    0.186E+01
DAV:   3    -0.784586997867E+02    0.43574E-02   -0.15880E-02  2112   0.499E-01    0.149E+01
DAV:   4    -0.784546594473E+02    0.40403E-02   -0.47146E-03  1848   0.334E-01    0.115E+01
DAV:   5    -0.784529588349E+02    0.17006E-02   -0.35907E-03  1698   0.265E-01    0.866E+00
DAV:   6    -0.784521735022E+02    0.78533E-03   -0.84044E-04  1476   0.190E-01    0.649E+00
DAV:   7    -0.784516453086E+02    0.52819E-03   -0.25947E-04  1118   0.160E-01    0.486E+00
DAV:   8    -0.784513595086E+02    0.28580E-03   -0.25328E-04  1116   0.129E-01    0.362E+00
DAV:   9    -0.784512180995E+02    0.14141E-03   -0.17159E-04  1094   0.112E-01    0.268E+00
DAV:  10    -0.784511435557E+02    0.74544E-04   -0.12165E-04  1136   0.104E-01
   1 F= -.78451144E+02 E0= -.78451144E+02  d E =-.181011E-12
```

These are its levels at every point that was run.

```
 k-point     1 :       0.0000    0.0000    0.0000
  band No.  band energies     occupation
     57       1.6337      2.00000
     58       1.7909      2.00000
     59       2.4311      0.00000
     60       3.8962      0.00000
 k-point     2 :       0.2500    0.0000    0.0000
  band No.  band energies     occupation
     57       1.6512      2.00000
     58       1.7191      2.00000
     59       3.3040      0.00000
     60       4.3092      0.00000
 k-point     3 :       0.5000    0.0000    0.0000
  band No.  band energies     occupation
     57       1.6524      2.00000
     58       1.6971      2.00000
     59       3.9156      0.00000
     60       4.1863      0.00000
 k-point     4 :       0.0000    0.3333    0.0000
  band No.  band energies     occupation
     57       1.7511      2.00000
     58       1.8206      2.00000
     59       3.5074      0.00000
     60       4.4717      0.00000
 k-point     5 :       0.2500    0.3333    0.0000
  band No.  band energies     occupation
     57       1.7124      2.00000
     58       1.8439      2.00000
     59       3.8434      0.00000
     60       4.5528      0.00000
 k-point     6 :       0.5000    0.3333    0.0000
  band No.  band energies     occupation
     57       1.6032      2.00000
     58       1.7229      2.00000
     59       3.9691      0.00000
     60       4.2116      0.00000
 k-point     7 :      -0.2500    0.3333    0.0000
  band No.  band energies     occupation
     57       1.5920      2.00000
     58       1.7572      2.00000
     59       3.4849      0.00000
     60       4.2548      0.00000
 k-point     8 :       0.0000    0.0000    0.5000
  band No.  band energies     occupation
     57       1.7085      2.00000
     58       1.7751      2.00000
     59       3.0653      0.00000
     60       3.3747      0.00000
 k-point     9 :       0.2500    0.0000    0.5000
  band No.  band energies     occupation
     57       1.6413      2.00000
     58       1.7011      2.00000
     59       3.4633      0.00000
     60       3.9777      0.00000
 k-point    10 :       0.5000    0.0000    0.5000
  band No.  band energies     occupation
     57       1.6207      2.00000
     58       1.6565      2.00000
     59       3.9721      0.00000
     60       4.1220      0.00000
 k-point    11 :       0.0000    0.3333    0.5000
  band No.  band energies     occupation
     57       1.7252      2.00000
     58       1.8502      2.00000
     59       3.6085      0.00000
     60       4.4635      0.00000
 k-point    12 :       0.2500    0.3333    0.5000
  band No.  band energies     occupation
     57       1.6621      2.00000
     58       1.8589      2.00000
     59       3.8249      0.00000
     60       4.4799      0.00000
 k-point    13 :       0.5000    0.3333    0.5000
  band No.  band energies     occupation
     57       1.6204      2.00000
     58       1.7333      2.00000
     59       3.9326      0.00000
     60       4.2576      0.00000
 k-point    14 :      -0.2500    0.3333    0.5000
  band No.  band energies     occupation
     57       1.6637      2.00000
     58       1.7416      2.00000
     59       3.5281      0.00000
     60       4.2335      0.00000
 k-point    15 :      -0.2029    0.6015    0.6015
  band No.  band energies     occupation
     57       1.6927      2.00000
     58       1.8713      2.00000
     59       3.8156      0.00000
     60       4.4776      0.00000
```

The valence top lies at (-0.203, 0.602, 0.602) and the conduction bottom at Γ, so the gap is 2.4311 − 1.8713 = 0.560 eV. Among these points the least direct gap is 0.640 eV, at Γ. At the same settings the hybrid thus changes the gap by +0.330 eV. Those settings, with no rVV10, a lower cutoff and fewer points, take the gap from r²SCAN+rVV10's 0.186 to 0.230 eV, which no error bar here covers. Against the gap of the spectrum's own bands, HSE06's lies 0.5598 − 0.1859 = 0.3739 eV higher. Moving all their empty levels up by that puts their least direct gap at 0.244 + 0.374 = 0.62 eV.

For an error bar both were run again on a 3×2×1 mesh. First r²SCAN, then HSE06:

```
 k-point     5 :      -0.2029    0.6015    0.6015
  band No.  band energies     occupation
     57       2.1000      2.00000
     58       2.2731      2.00000
     59       3.7824      0.00000
     60       4.3837      0.00000
 k-point     1 :       0.0000    0.0000    0.0000
  band No.  band energies     occupation
     57       2.0262      2.00000
     58       2.2109      2.00000
     59       2.5181      0.00000
     60       3.8888      0.00000
```

```
 k-point     5 :      -0.2029    0.6015    0.6015
  band No.  band energies     occupation
     57       1.7009      2.00000
     58       1.8713      2.00000
     59       3.8260      0.00000
     60       4.4834      0.00000
 k-point     1 :       0.0000    0.0000    0.0000
  band No.  band energies     occupation
     57       1.6418      2.00000
     58       1.7838      2.00000
     59       2.4548      0.00000
     60       3.9111      0.00000
```

Here the gaps are 2.5181 − 2.2731 = 0.245 eV and 2.4548 − 1.8713 = 0.584 eV, so the hybrid's change is +0.339 eV. HSE06's gaps on the two meshes differ by |0.5598 − 0.5835| = 0.0237 eV.

Heavy atoms' orbitals make up part of the band edges, so r²SCAN was also run with spinors and spin–orbit coupling, self-consistently on a 3×2×1 mesh with the band edges' own points added. These are the edges without the coupling, and then with it, where each level holds one electron.

```
 k-point     5 :      -0.2029    0.6015    0.6015
  band No.  band energies     occupation
     57       1.6048      2.00000
     58       1.7780      2.00000
     59       3.2854      0.00000
     60       3.8871      0.00000
 k-point     1 :       0.0000    0.0000    0.0000
  band No.  band energies     occupation
     57       1.5310      2.00000
     58       1.7159      2.00000
     59       2.0236      0.00000
     60       3.3928      0.00000
```

```
 k-point     5 :      -0.2029    0.6015    0.6015
  band No.  band energies     occupation
    113       1.6053      1.00000
    114       1.6053      1.00000
    115       1.7814      1.00000
    116       1.7814      1.00000
    117       3.2860      0.00000
    118       3.2860      0.00000
    119       3.8867      0.00000
    120       3.8867      0.00000
 k-point     1 :       0.0000    0.0000    0.0000
  band No.  band energies     occupation
    113       1.5388      1.00000
    114       1.5388      1.00000
    115       1.7160      1.00000
    116       1.7160      1.00000
    117       2.0243      0.00000
    118       2.0243      0.00000
    119       3.3926      0.00000
    120       3.3926      0.00000
```

The gap goes from 2.0236 − 1.7780 = 0.246 eV to 2.0243 − 1.7814 = 0.243 eV, a change of -0.003 eV. Added to HSE06's gap, that gives 0.56 eV. The spectrum below leaves the coupling out.

#### Which transitions are allowed

A transition's oscillator strength along an axis is f = ΔE |r|² / (ħ²/2m), with r the dipole between its two states, read from VASP's file WAVEDER. It is added up over degenerate levels, for one spin. ħ²/2m is 3.810 eV Å². Here and below, physical constants are CODATA's. V1 is the highest filled band and C1 the lowest empty one. Here a transition counts as allowed if f reaches 0.05 along some axis, as forbidden if it stays under 0.001, and as weak in between. These are the lowest at the points of the further run, among those from at most the 11 highest filled bands to at most the 7 lowest empty ones, with r²SCAN+rVV10's own energies.

At Γ:

| ΔE (eV) | From | To | r² along x, y, z (Å²) | f along x | f along y | f along z | Kind |
| --- | --- | --- | --- | --- | --- | --- | --- |
| 0.244 | V1 (N p 76%) | C1 (Rb s 32%, N p 16%, Sr s 14% and As s 12%) | 0.0000, 0.0000, 0.0000 | 0.0000 | 0.0000 | 0.0000 | forbidden |
| 0.445 | V2 (N p 50% and As p 29%) | C1 (Rb s 32%, N p 16%, Sr s 14% and As s 12%) | 0.0000, 2.1292, 0.0000 | 0.0000 | 0.2489 | 0.0000 | allowed |
| 0.451 | V3 (N p 68% and Sr d 13%) | C1 (Rb s 32%, N p 16%, Sr s 14% and As s 12%) | 0.0000, 0.0000, 0.0000 | 0.0000 | 0.0000 | 0.0000 | forbidden |
| 0.460 | V4 (N p 67% and Sr d 21%) | C1 (Rb s 32%, N p 16%, Sr s 14% and As s 12%) | 8.7171, 0.0000, 6.5968 | 1.0520 | 0.0000 | 0.7961 | allowed |
| 0.565 | V5+6 (As p 59%, N p 21% and Sr d 10%) | C1 (Rb s 32%, N p 16%, Sr s 14% and As s 12%) | 0.0000, 0.0000, 0.0000 | 0.0000 | 0.0000 | 0.0000 | forbidden |
| 0.798 | V7 (As p 47%, N p 27% and Sr d 20%) | C1 (Rb s 32%, N p 16%, Sr s 14% and As s 12%) | 0.0000, 12.7640, 0.0000 | 0.0000 | 2.6728 | 0.0000 | allowed |
| 0.804 | V8 (As p 67% and N p 13%) | C1 (Rb s 32%, N p 16%, Sr s 14% and As s 12%) | 7.1948, 0.0000, 8.3504 | 1.5187 | 0.0000 | 1.7626 | allowed |
| 0.894 | V9 (N p 46% and As p 25%) | C1 (Rb s 32%, N p 16%, Sr s 14% and As s 12%) | 0.0000, 0.0000, 0.0000 | 0.0000 | 0.0000 | 0.0000 | forbidden |
| 0.924 | V10 (As p 57%, N p 18% and Sr d 14%) | C1 (Rb s 32%, N p 16%, Sr s 14% and As s 12%) | 8.2270, 0.0000, 5.1468 | 1.9954 | 0.0000 | 1.2483 | allowed |
| 1.364 | V11 (N p 49%, As p 18% and Sr s 13%) | C1 (Rb s 32%, N p 16%, Sr s 14% and As s 12%) | 0.1195, 0.0000, 0.0355 | 0.0428 | 0.0000 | 0.0127 | weak |
| 1.617 | V1 (N p 76%) | C2 (Rb s 27%, N p 23% and Rb d 19%) | 0.0000, 0.0302, 0.0000 | 0.0000 | 0.0128 | 0.0000 | weak |
| 1.819 | V2 (N p 50% and As p 29%) | C2 (Rb s 27%, N p 23% and Rb d 19%) | 0.0000, 0.0000, 0.0000 | 0.0000 | 0.0000 | 0.0000 | forbidden |

At (-0.203, 0.602, 0.602):

| ΔE (eV) | From | To | r² along x, y, z (Å²) | f along x | f along y | f along z | Kind |
| --- | --- | --- | --- | --- | --- | --- | --- |
| 1.441 | V1 (N p 66%, As p 13% and Sr d 13%) | C1 (As p 34%, Rb s 20%, Rb p 16% and Rb d 16%) | 0.1938, 0.0000, 0.1056 | 0.0733 | 0.0000 | 0.0399 | allowed |
| 1.627 | V2 (N p 49% and As p 31%) | C1 (As p 34%, Rb s 20%, Rb p 16% and Rb d 16%) | 0.0000, 0.0388, 0.0000 | 0.0000 | 0.0166 | 0.0000 | weak |
| 1.795 | V3 (N p 64%, Sr d 17% and As p 10%) | C1 (As p 34%, Rb s 20%, Rb p 16% and Rb d 16%) | 0.0000, 0.0401, 0.0000 | 0.0000 | 0.0189 | 0.0000 | weak |
| 1.806 | V4 (N p 44%, As p 33% and Sr d 13%) | C1 (As p 34%, Rb s 20%, Rb p 16% and Rb d 16%) | 0.0893, 0.0000, 0.5289 | 0.0423 | 0.0000 | 0.2507 | allowed |
| 1.989 | V5+6 (As p 41%, N p 36% and Sr d 12%) | C1 (As p 34%, Rb s 20%, Rb p 16% and Rb d 16%) | 0.1811, 0.0006, 0.2203 | 0.0946 | 0.0003 | 0.1150 | allowed |
| 2.059 | V1 (N p 66%, As p 13% and Sr d 13%) | C2 (Rb d 38% and Sr d 29%) | 0.0331, 0.0000, 0.1876 | 0.0179 | 0.0000 | 0.1014 | allowed |
| 2.133 | V7 (N p 49%, As p 24% and Sr d 19%) | C1 (As p 34%, Rb s 20%, Rb p 16% and Rb d 16%) | 0.0000, 0.0454, 0.0000 | 0.0000 | 0.0254 | 0.0000 | weak |
| 2.245 | V2 (N p 49% and As p 31%) | C2 (Rb d 38% and Sr d 29%) | 0.0000, 0.2309, 0.0000 | 0.0000 | 0.1361 | 0.0000 | allowed |
| 2.292 | V8 (As p 51% and N p 22%) | C1 (As p 34%, Rb s 20%, Rb p 16% and Rb d 16%) | 0.8624, 0.0000, 0.0600 | 0.5188 | 0.0000 | 0.0361 | allowed |
| 2.409 | V1 (N p 66%, As p 13% and Sr d 13%) | C3 (As p 31%, Rb d 25%, Sr d 13% and Rb s 12%) | 0.0000, 0.0046, 0.0000 | 0.0000 | 0.0029 | 0.0000 | weak |
| 2.412 | V3 (N p 64%, Sr d 17% and As p 10%) | C2 (Rb d 38% and Sr d 29%) | 0.0000, 0.0075, 0.0000 | 0.0000 | 0.0048 | 0.0000 | weak |
| 2.423 | V4 (N p 44%, As p 33% and Sr d 13%) | C2 (Rb d 38% and Sr d 29%) | 0.4643, 0.0000, 0.0148 | 0.2953 | 0.0000 | 0.0094 | allowed |

The lowest transition, at Γ, goes from N p 76% to Rb s 32%, N p 16%, Sr s 14% and As s 12%. It is forbidden. The lowest allowed one at the points listed lies 0.201 eV higher, at Γ.

#### The spectrum

These are rows of VASP's imaginary part, every 0.1 eV and then every 0.5, on the 8×6×3 mesh, from just under the gap, before any shift.

```
  frequency dependent IMAGINARY DIELECTRIC FUNCTION (independent particle, no local field effects) density-density
     E(ev)      X         Y         Z        XY        YZ        ZX
    0.000000    0.000000    0.000000    0.000000    0.000000    0.000000    0.000000
    0.100000    0.000000    0.000000    0.000000    0.000000    0.000000    0.000000
    0.200000    0.000000    0.000000    0.000000    0.000000    0.000000    0.000000
    0.300000    0.000463    0.000157    0.000012   -0.000000    0.000000   -0.000054
    0.400000    0.003570    0.001210    0.000096   -0.000000    0.000000   -0.000415
    0.500000    0.023072    0.014519    0.015088   -0.000000    0.000000   -0.013142
    0.600000    0.174332    0.099165    0.158547   -0.000000    0.000000   -0.138885
    0.700000    0.512377    0.273784    0.479882   -0.000000    0.000000   -0.415752
    0.800000    1.038959    0.359035    1.024867   -0.000000    0.000000   -0.860506
    0.900000    1.410104    0.517990    1.610768   -0.000000    0.000000   -1.147562
    1.000000    1.636681    1.114814    1.972057   -0.000000    0.000000   -1.091157
    1.100000    2.523939    2.118939    2.784419    0.000000    0.000000   -1.370457
    1.200000    3.757842    2.640339    3.949569   -0.000000    0.000000   -1.605028
    1.300000    4.338251    2.444664    4.466618   -0.000000    0.000000   -1.192871
    1.400000    4.567246    2.743403    4.757651   -0.000000   -0.000000   -0.652209
    1.500000    4.744621    2.421896    5.062398   -0.000000   -0.000000   -0.400594
    1.600000    4.925602    2.083453    5.123099   -0.000000   -0.000000   -0.387575
    1.700000    5.142182    1.941392    5.067189   -0.000000   -0.000000   -0.450267
    1.800000    6.156702    2.204278    4.309233   -0.000000   -0.000000   -0.719074
    1.900000    6.862871    2.121251    4.055664   -0.000000    0.000000   -1.162218
    2.000000    7.240121    2.027687    5.262826   -0.000000    0.000000   -1.360552
    2.100000    8.189648    2.339832    5.152971   -0.000000    0.000000   -1.569405
    2.200000    7.059215    2.233573    3.207209   -0.000000   -0.000000    0.332142
    2.300000    6.347765    2.293940    3.079280   -0.000000    0.000000   -0.344896
    2.400000    7.359136    3.512260    4.048231   -0.000000    0.000000   -0.469591
    2.500000    7.182041    3.672834    4.493003   -0.000000   -0.000000   -0.160153
    2.600000    8.438335    4.776599    5.066736   -0.000000   -0.000000    0.074234
    2.700000    6.570098    3.632871    4.446620   -0.000000   -0.000000   -0.184005
    2.800000    6.080779    4.318586    5.625067   -0.000000   -0.000000    0.510922
    2.900000    4.547330    5.086249    8.120935    0.000000   -0.000000    0.631255
    3.000000    3.976197    5.913689    8.091662    0.000000   -0.000000    0.271150
    3.100000    3.800986    5.931600    7.219528    0.000000   -0.000000    0.025327
    3.200000    4.929226    5.557144    6.589616    0.000000    0.000000   -0.738503
    3.300000    4.527042    4.932148    9.071453    0.000000   -0.000000   -0.213422
    3.400000    3.901382    3.894803    6.447638    0.000000   -0.000000   -0.515216
    3.500000    4.353219    4.866810    6.615063    0.000000   -0.000000    0.214159
    3.600000    3.867972    4.669217    6.646759    0.000000   -0.000000    0.511561
    3.700000    4.626806    4.507155    5.330367   -0.000000   -0.000000    0.987990
    3.800000    4.962971    3.672733    4.216107   -0.000000   -0.000000    1.065694
    3.900000    3.497077    3.879497    3.880489    0.000000   -0.000000    0.359127
    4.000000    3.198553    3.751026    3.786752    0.000000    0.000000   -0.149738
    4.100000    3.153692    3.993243    5.109727    0.000000   -0.000000    0.067798
    4.200000    2.419379    5.269578    4.062331    0.000000    0.000000   -0.123121
    4.300000    2.432963    4.696517    3.397824    0.000000    0.000000   -0.138667
    4.400000    2.699433    5.195496    2.890632    0.000000    0.000000    0.024737
    4.500000    3.838666    5.954671    3.664556    0.000000    0.000000   -0.115524
    4.600000    3.519625    5.547142    3.086532    0.000000    0.000000   -0.117012
    4.700000    4.204261    6.289649    3.393521    0.000000    0.000000   -0.208196
    4.800000    3.690426    5.405340    3.309595    0.000000    0.000000   -0.072907
    4.900000    3.846709    5.506779    3.409940    0.000000    0.000000    0.105994
    5.000000    3.900307    4.858586    3.420742    0.000000    0.000000   -0.003501
    5.100000    3.716158    4.790208    3.458631    0.000000    0.000000   -0.176335
    5.200000    4.026347    4.042511    3.322198    0.000000    0.000000   -0.137023
    5.300000    3.462189    3.544416    3.507576    0.000000    0.000000   -0.466353
    5.400000    3.799025    3.260241    3.758359   -0.000000    0.000000   -0.189730
    5.500000    3.535644    3.807327    3.979803    0.000000   -0.000000    0.059389
    5.600000    3.411859    3.315074    4.288053   -0.000000   -0.000000    0.181485
    5.700000    3.464798    2.953952    4.059963   -0.000000   -0.000000    0.435023
    5.800000    2.780241    2.636181    3.065741   -0.000000   -0.000000    0.124358
    5.900000    2.785459    2.680821    3.283216   -0.000000   -0.000000    0.431594
    6.000000    2.644688    2.703198    2.827236   -0.000000   -0.000000    0.360031
    6.100000    2.510434    2.582256    2.619522    0.000000   -0.000000    0.124437
    6.200000    2.371069    2.432075    2.497435    0.000000   -0.000000    0.065596
    6.300000    2.165970    1.816212    1.962157   -0.000000   -0.000000    0.170640
    6.400000    2.211208    1.987686    1.874795   -0.000000   -0.000000    0.244457
    6.500000    1.843328    2.125498    1.950383    0.000000   -0.000000    0.147743
    6.600000    1.829959    1.755210    1.780645   -0.000000   -0.000000    0.195922
    6.700000    1.869528    1.902726    1.648341   -0.000000   -0.000000    0.118714
    6.800000    1.801796    1.944646    1.724886    0.000000   -0.000000    0.207927
    6.900000    1.873027    2.039504    1.627141    0.000000   -0.000000    0.152357
    7.000000    1.783277    1.863870    1.747563    0.000000   -0.000000    0.157691
    7.100000    1.805484    1.885709    1.812740    0.000000   -0.000000    0.091834
    7.200000    1.668443    1.462052    1.658299   -0.000000   -0.000000    0.030472
    7.300000    1.605727    1.699204    1.720703    0.000000   -0.000000    0.137643
    7.400000    1.367652    1.793841    1.500171    0.000000    0.000000    0.046140
    7.500000    1.774863    1.619960    1.532924   -0.000000    0.000000    0.024348
    7.600000    1.783299    1.824380    1.504226    0.000000    0.000000   -0.092406
    7.700000    1.809039    2.375814    1.667359    0.000000    0.000000   -0.119286
    7.800000    2.057221    2.407427    1.806463    0.000000    0.000000   -0.185392
    7.900000    2.068268    2.302190    1.808749    0.000000    0.000000   -0.220334
    8.000000    2.076501    2.761968    1.908340    0.000000    0.000000    0.022071
    8.100000    2.039342    2.649231    1.552053    0.000000    0.000000   -0.017842
    8.200000    1.914701    2.555498    1.496913    0.000000    0.000000   -0.085134
    8.300000    1.785725    2.503398    1.466479    0.000000    0.000000   -0.173534
    8.400000    2.121695    2.314800    1.394349    0.000000    0.000000   -0.145089
    8.500000    1.945316    2.227414    1.337734    0.000000    0.000000   -0.178450
    8.600000    1.756405    2.032889    1.370275    0.000000    0.000000   -0.208845
    8.700000    1.782861    1.894617    1.350430    0.000000    0.000000   -0.190399
    8.800000    1.560503    1.789185    1.276409    0.000000    0.000000   -0.263276
    8.900000    1.611818    1.640622    1.175979    0.000000    0.000000   -0.319792
    9.000000    1.476187    1.523259    1.292734    0.000000    0.000000   -0.235785
    9.100000    1.557495    1.494437    1.397314   -0.000000    0.000000   -0.124639
    9.200000    1.517534    1.444396    1.293482   -0.000000    0.000000   -0.097877
    9.300000    1.322999    1.288654    1.333151    0.000000    0.000000   -0.125325
    9.400000    1.253293    1.008297    1.278751   -0.000000   -0.000000   -0.065188
    9.500000    1.234512    0.913817    1.226545   -0.000000   -0.000000    0.002005
    9.600000    1.310849    0.732738    1.200672   -0.000000   -0.000000   -0.028735
    9.700000    1.394165    0.881948    1.081070   -0.000000   -0.000000   -0.040681
    9.800000    1.423710    0.836904    1.006022   -0.000000   -0.000000    0.049536
    9.900000    1.169781    0.838590    0.914965   -0.000000   -0.000000    0.010976
   10.000000    0.989324    0.822293    0.900221   -0.000000   -0.000000   -0.021747
   10.100000    0.944319    0.731559    0.847187   -0.000000    0.000000   -0.077781
   10.200000    1.046334    0.755008    0.783323   -0.000000    0.000000   -0.095639
   10.500000    1.088779    0.679824    0.679043   -0.000000   -0.000000    0.012103
   11.000000    0.741615    0.753713    0.711720    0.000000   -0.000000    0.022204
   11.500000    0.572577    0.647919    0.559330    0.000000    0.000000   -0.003392
   12.000000    0.527797    0.520418    0.600962   -0.000000   -0.000000    0.037722
   12.500000    0.522882    0.465718    0.570960   -0.000000   -0.000000    0.074881
   13.000000    0.484822    0.596781    0.427530    0.000000    0.000000   -0.006293
   13.500000    0.510163    0.542777    0.422550    0.000000    0.000000   -0.021043
   14.000000    0.588550    0.612986    0.383165    0.000000    0.000000   -0.043277
   14.500000    0.618550    0.488791    0.630946   -0.000000   -0.000000    0.062903
   15.000000    0.987479    0.542601    1.261008   -0.000000    0.000000   -0.342261
   15.500000    0.754732    0.468433    0.812955   -0.000000    0.000000   -0.120997
   16.000000    0.988552    0.807232    1.191456   -0.000000   -0.000000   -0.001413
   16.500000    1.098219    0.862357    1.104760   -0.000000   -0.000000    0.088210
   17.000000    0.868183    0.753478    0.875564   -0.000000   -0.000000    0.049293
   17.500000    1.019304    0.860633    0.938201   -0.000000   -0.000000    0.057718
   18.000000    0.917148    1.024821    0.974251    0.000000   -0.000000    0.133598
   18.500000    1.037878    1.186525    0.857617    0.000000    0.000000    0.084897
   19.000000    1.255885    1.294842    1.101995   -0.000000   -0.000000    0.124584
   19.500000    1.316430    1.424743    1.319762    0.000000   -0.000000    0.199427
   20.000000    1.147967    1.647086    1.396580    0.000000    0.000000   -0.071676
   20.500000    1.177748    1.438964    1.378321    0.000000    0.000000    0.009453
   21.000000    1.270717    1.457173    1.604457    0.000000   -0.000000   -0.040890
   21.500000    1.364356    1.245919    1.596680   -0.000000   -0.000000   -0.056114
   22.000000    1.436805    1.097083    1.262392   -0.000000   -0.000000    0.067778
   22.500000    0.895657    0.847989    0.924551   -0.000000   -0.000000   -0.008905
```

Every transition under 30 eV was moved up by the 0.374 eV that brings the gap to HSE06's, with its dipole kept, and ε₁ was found again. That takes the mean static permittivity from 7.23 to 6.44, with principal values from 5.65 to 7.36.

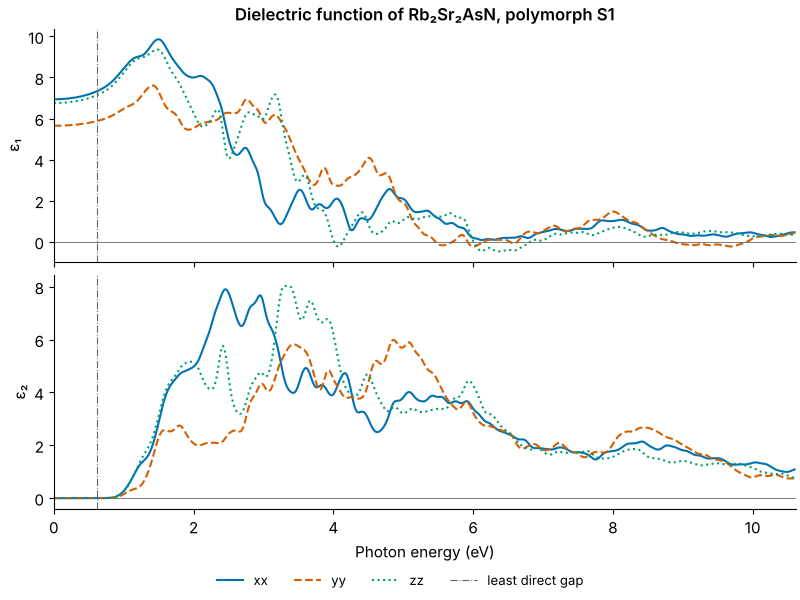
The real (top) and imaginary (bottom) diagonal parts of the dielectric tensor from independent transitions in r²SCAN+rVV10, moved up by 0.37 eV to HSE06's gap, smoothed by 0.05 eV.

The table gives the tensor that results, in the axes above, each value as a mean over 0.02 eV. The complex index is n + ik = √ε, the absorption coefficient is α = 4πk/λ, and the reflectance face on is |(√ε − 1)/(√ε + 1)|². In the table n, k and α are those of the mean of the tensor's diagonal, and R is the mean over its three principal polarisations.

| Energy (eV) | ε₁ xx | ε₁ yy | ε₁ zz | ε₁ xz | ε₂ xx | ε₂ yy | ε₂ zz | ε₂ xz | n | k | α (1/µm) | R (%) |
| --- | --- | --- | --- | --- | --- | --- | --- | --- | --- | --- | --- | --- |
| 0.0 | 6.93 | 5.65 | 6.75 | -0.51 | 0.00 | 0.00 | 0.00 | 0.00 | 2.539 | 0.000 | 0.00 | 18.8 |
| 0.1 | 6.94 | 5.65 | 6.76 | -0.51 | 0.00 | 0.00 | 0.00 | 0.00 | 2.540 | 0.000 | 0.00 | 18.8 |
| 0.2 | 6.97 | 5.67 | 6.79 | -0.52 | 0.00 | 0.00 | 0.00 | 0.00 | 2.545 | 0.000 | 0.00 | 18.9 |
| 0.3 | 7.02 | 5.69 | 6.83 | -0.53 | 0.00 | 0.00 | 0.00 | 0.00 | 2.552 | 0.000 | 0.00 | 19.0 |
| 0.4 | 7.08 | 5.73 | 6.90 | -0.55 | 0.00 | 0.00 | 0.00 | 0.00 | 2.564 | 0.000 | 0.00 | 19.2 |
| 0.5 | 7.18 | 5.79 | 6.99 | -0.58 | 0.00 | 0.00 | 0.00 | 0.00 | 2.579 | 0.000 | 0.00 | 19.4 |
| 0.6 | 7.30 | 5.86 | 7.10 | -0.62 | 0.00 | 0.00 | 0.00 | 0.00 | 2.599 | 0.000 | 0.00 | 19.6 |
| 0.7 | 7.46 | 5.95 | 7.26 | -0.67 | 0.00 | 0.00 | 0.00 | 0.00 | 2.625 | 0.000 | 0.00 | 20.0 |
| 0.8 | 7.69 | 6.08 | 7.48 | -0.76 | 0.00 | 0.00 | 0.00 | 0.00 | 2.661 | 0.000 | 0.00 | 20.5 |
| 0.9 | 8.03 | 6.27 | 7.81 | -0.92 | 0.05 | 0.03 | 0.04 | -0.03 | 2.714 | 0.007 | 0.06 | 21.1 |
| 1.0 | 8.44 | 6.48 | 8.23 | -1.12 | 0.24 | 0.14 | 0.22 | -0.20 | 2.779 | 0.036 | 0.37 | 22.0 |
| 1.1 | 8.84 | 6.64 | 8.66 | -1.25 | 0.63 | 0.31 | 0.60 | -0.52 | 2.838 | 0.091 | 1.01 | 22.8 |
| 1.2 | 9.03 | 6.84 | 8.96 | -1.14 | 1.17 | 0.36 | 1.20 | -0.98 | 2.881 | 0.158 | 1.92 | 23.5 |
| 1.3 | 9.08 | 7.32 | 8.96 | -0.74 | 1.42 | 0.64 | 1.69 | -1.12 | 2.915 | 0.214 | 2.83 | 24.1 |
| 1.4 | 9.63 | 7.67 | 9.25 | -0.67 | 1.82 | 1.34 | 2.14 | -1.13 | 2.990 | 0.296 | 4.19 | 25.2 |
| 1.5 | 9.96 | 7.44 | 9.44 | -0.48 | 2.81 | 2.43 | 3.07 | -1.47 | 3.026 | 0.458 | 6.96 | 26.3 |
| 1.6 | 9.50 | 6.50 | 8.90 | 0.19 | 3.95 | 2.59 | 4.16 | -1.53 | 2.945 | 0.606 | 9.82 | 26.0 |
| 1.7 | 8.85 | 6.34 | 8.14 | 0.59 | 4.40 | 2.49 | 4.49 | -1.04 | 2.866 | 0.662 | 11.40 | 25.4 |
| 1.8 | 8.53 | 6.02 | 7.78 | 0.52 | 4.79 | 2.98 | 4.99 | -0.53 | 2.830 | 0.752 | 13.71 | 25.5 |
| 1.9 | 8.11 | 5.46 | 7.02 | 0.20 | 4.83 | 2.42 | 5.18 | -0.39 | 2.728 | 0.759 | 14.61 | 24.4 |
| 2.0 | 7.94 | 5.52 | 6.36 | -0.01 | 4.95 | 2.04 | 5.18 | -0.41 | 2.680 | 0.757 | 15.34 | 23.9 |
| 2.1 | 8.15 | 5.76 | 5.45 | -0.20 | 5.31 | 1.95 | 4.68 | -0.52 | 2.649 | 0.751 | 15.99 | 23.6 |
| 2.2 | 7.71 | 5.73 | 5.66 | -0.24 | 6.05 | 2.12 | 4.15 | -0.78 | 2.641 | 0.778 | 17.35 | 23.6 |
| 2.3 | 7.49 | 5.88 | 6.15 | 0.01 | 7.23 | 2.19 | 4.11 | -1.25 | 2.685 | 0.840 | 19.58 | 24.6 |
| 2.4 | 6.80 | 6.09 | 6.50 | 0.37 | 7.80 | 2.05 | 6.73 | -1.67 | 2.735 | 1.010 | 24.57 | 27.0 |
| 2.5 | 4.81 | 6.22 | 3.54 | 1.94 | 7.89 | 2.74 | 4.25 | -1.10 | 2.429 | 1.021 | 25.88 | 25.3 |
| 2.6 | 4.12 | 6.27 | 4.81 | 0.75 | 6.89 | 2.92 | 3.23 | 0.37 | 2.423 | 0.897 | 23.64 | 23.2 |
| 2.7 | 4.44 | 6.70 | 5.75 | 0.26 | 6.23 | 2.32 | 2.97 | -0.61 | 2.494 | 0.769 | 21.04 | 23.1 |
| 2.8 | 4.34 | 6.97 | 6.36 | 0.86 | 7.48 | 3.85 | 4.25 | -0.29 | 2.621 | 0.990 | 28.10 | 26.5 |
| 2.9 | 3.68 | 6.60 | 6.13 | 0.71 | 7.02 | 3.92 | 4.38 | -0.21 | 2.546 | 1.004 | 29.50 | 26.0 |
| 3.0 | 1.37 | 5.54 | 5.45 | 0.90 | 7.45 | 4.69 | 4.88 | 0.55 | 2.359 | 1.202 | 36.56 | 27.4 |
| 3.1 | 1.67 | 6.21 | 7.00 | 0.88 | 6.70 | 4.11 | 5.08 | 0.14 | 2.472 | 1.072 | 33.68 | 27.2 |
| 3.2 | 0.98 | 6.42 | 7.95 | 0.85 | 5.77 | 4.93 | 6.62 | 0.75 | 2.533 | 1.139 | 36.96 | 28.6 |
| 3.3 | 0.98 | 5.64 | 4.87 | 0.06 | 4.30 | 5.43 | 8.02 | 0.56 | 2.332 | 1.268 | 42.42 | 27.4 |
| 3.4 | 1.81 | 4.77 | 3.92 | -0.19 | 4.10 | 5.96 | 8.36 | 0.37 | 2.299 | 1.336 | 46.02 | 27.1 |
| 3.5 | 2.81 | 3.93 | 2.63 | -0.43 | 4.11 | 5.82 | 6.61 | -0.07 | 2.174 | 1.268 | 44.97 | 25.5 |
| 3.6 | 2.24 | 3.50 | 3.54 | 0.23 | 4.99 | 5.63 | 6.93 | -0.70 | 2.204 | 1.327 | 48.43 | 26.6 |
| 3.7 | 1.39 | 2.86 | 1.50 | 0.20 | 4.17 | 4.81 | 7.35 | -0.54 | 1.961 | 1.388 | 52.07 | 26.4 |
| 3.8 | 2.11 | 3.03 | 1.72 | 1.07 | 4.28 | 3.67 | 6.47 | -0.21 | 1.950 | 1.232 | 47.46 | 23.9 |
| 3.9 | 1.49 | 3.70 | 1.64 | 0.94 | 4.14 | 5.09 | 6.63 | 0.33 | 2.004 | 1.319 | 52.14 | 26.0 |
| 4.0 | 1.99 | 2.59 | -0.06 | 0.65 | 3.60 | 4.16 | 6.07 | 0.59 | 1.783 | 1.293 | 52.43 | 24.6 |
| 4.1 | 1.94 | 2.50 | -0.38 | 0.33 | 4.51 | 4.03 | 4.64 | 1.02 | 1.725 | 1.274 | 52.93 | 24.7 |
| 4.2 | 1.04 | 3.19 | 0.40 | -0.50 | 4.91 | 3.69 | 4.05 | 0.86 | 1.737 | 1.214 | 51.70 | 23.5 |
| 4.3 | 0.50 | 3.13 | 0.92 | -0.52 | 3.17 | 3.78 | 3.87 | 0.27 | 1.647 | 1.095 | 47.72 | 21.2 |
| 4.4 | 1.32 | 3.52 | 1.64 | -0.31 | 3.42 | 3.78 | 4.16 | -0.23 | 1.805 | 1.049 | 46.77 | 20.3 |
| 4.5 | 0.99 | 4.27 | 0.72 | -0.13 | 3.05 | 4.16 | 4.98 | 0.21 | 1.805 | 1.125 | 51.33 | 22.6 |
| 4.6 | 1.55 | 3.55 | 0.42 | -0.30 | 2.44 | 5.53 | 4.06 | -0.30 | 1.768 | 1.134 | 52.86 | 21.4 |
| 4.7 | 2.27 | 3.38 | 0.66 | 0.07 | 2.62 | 4.83 | 3.54 | -0.02 | 1.779 | 1.030 | 49.07 | 19.8 |
| 4.8 | 2.90 | 3.59 | 1.19 | -0.20 | 3.03 | 5.73 | 3.00 | -0.04 | 1.904 | 1.030 | 50.10 | 19.8 |
| 4.9 | 2.03 | 2.09 | 0.81 | -0.01 | 3.65 | 5.82 | 3.48 | -0.01 | 1.770 | 1.220 | 60.57 | 22.7 |
| 5.0 | 2.25 | 1.96 | 1.09 | -0.03 | 3.71 | 5.48 | 3.09 | -0.11 | 1.764 | 1.159 | 58.76 | 21.3 |
| 5.1 | 1.59 | 1.11 | 1.22 | 0.14 | 4.11 | 6.13 | 3.43 | -0.20 | 1.739 | 1.311 | 67.76 | 24.1 |
| 5.2 | 1.44 | 0.86 | 1.04 | 0.12 | 3.63 | 5.28 | 3.19 | -0.05 | 1.628 | 1.239 | 65.30 | 22.5 |
| 5.3 | 1.37 | 0.11 | 1.14 | 0.01 | 3.54 | 4.93 | 3.26 | 0.08 | 1.562 | 1.252 | 67.26 | 23.0 |
| 5.4 | 1.44 | 0.22 | 1.18 | -0.10 | 4.07 | 4.79 | 3.42 | -0.09 | 1.605 | 1.276 | 69.81 | 23.7 |
| 5.5 | 1.22 | -0.30 | 1.24 | -0.04 | 3.71 | 4.37 | 3.43 | -0.23 | 1.520 | 1.262 | 70.34 | 23.7 |
| 5.6 | 0.64 | -0.23 | 1.22 | -0.07 | 3.78 | 3.89 | 3.25 | -0.18 | 1.453 | 1.253 | 71.12 | 23.7 |
| 5.7 | 1.06 | 0.02 | 1.52 | 0.23 | 3.62 | 3.58 | 3.77 | -0.49 | 1.521 | 1.202 | 69.44 | 22.5 |
| 5.8 | 0.55 | 0.30 | 1.08 | 0.53 | 3.58 | 3.17 | 3.71 | -0.04 | 1.448 | 1.205 | 70.82 | 22.6 |
| 5.9 | 0.74 | 0.19 | 1.27 | 0.41 | 3.86 | 3.92 | 4.58 | 0.14 | 1.568 | 1.314 | 78.56 | 25.0 |
| 6.0 | 0.12 | -0.30 | 0.01 | 0.35 | 3.26 | 3.13 | 4.22 | 0.18 | 1.319 | 1.341 | 81.52 | 26.6 |
| 6.1 | -0.07 | -0.16 | -0.62 | 0.12 | 3.22 | 2.87 | 3.72 | 0.34 | 1.226 | 1.335 | 82.52 | 27.1 |
| 6.2 | 0.23 | 0.15 | -0.19 | 0.29 | 2.86 | 2.73 | 3.09 | 0.22 | 1.216 | 1.189 | 74.74 | 23.3 |
| 6.3 | 0.02 | 0.09 | -0.50 | 0.04 | 2.69 | 2.63 | 3.17 | 0.43 | 1.163 | 1.217 | 77.71 | 24.4 |
| 6.4 | 0.16 | 0.03 | -0.47 | -0.12 | 2.45 | 2.52 | 2.67 | 0.28 | 1.108 | 1.149 | 74.55 | 23.1 |
| 6.5 | 0.16 | 0.09 | -0.44 | -0.10 | 2.37 | 2.50 | 2.41 | 0.09 | 1.087 | 1.116 | 73.52 | 22.5 |
| 6.6 | 0.14 | -0.25 | -0.54 | 0.03 | 2.31 | 2.10 | 2.32 | 0.02 | 1.009 | 1.112 | 74.36 | 23.7 |
| 6.7 | 0.36 | 0.32 | -0.19 | 0.05 | 2.28 | 1.82 | 2.03 | 0.21 | 1.052 | 0.970 | 65.90 | 18.6 |
| 6.8 | 0.07 | 0.52 | -0.10 | -0.08 | 2.04 | 2.01 | 1.78 | 0.17 | 1.028 | 0.946 | 65.19 | 18.2 |
| 6.9 | 0.45 | 0.42 | 0.14 | 0.01 | 1.90 | 2.09 | 1.99 | 0.20 | 1.086 | 0.918 | 64.22 | 16.4 |
| 7.0 | 0.49 | 0.51 | 0.03 | -0.12 | 1.87 | 1.72 | 1.77 | 0.17 | 1.040 | 0.859 | 60.93 | 15.2 |
| 7.1 | 0.53 | 0.68 | 0.25 | -0.05 | 1.82 | 1.83 | 1.60 | 0.13 | 1.072 | 0.816 | 58.75 | 13.7 |
| 7.2 | 0.71 | 0.87 | 0.47 | -0.14 | 1.90 | 2.15 | 1.80 | 0.16 | 1.173 | 0.832 | 60.71 | 13.4 |
| 7.3 | 0.57 | 0.45 | 0.41 | -0.15 | 1.87 | 1.93 | 1.61 | 0.13 | 1.083 | 0.833 | 61.60 | 13.9 |
| 7.4 | 0.49 | 0.50 | 0.42 | -0.20 | 1.68 | 1.71 | 1.72 | 0.13 | 1.057 | 0.805 | 60.38 | 13.4 |
| 7.5 | 0.61 | 0.55 | 0.35 | -0.17 | 1.79 | 1.83 | 1.78 | 0.11 | 1.089 | 0.825 | 62.72 | 13.7 |
| 7.6 | 0.65 | 0.89 | 0.56 | -0.16 | 1.72 | 1.50 | 1.90 | 0.01 | 1.128 | 0.756 | 58.25 | 11.6 |
| 7.7 | 0.60 | 1.08 | 0.29 | -0.19 | 1.54 | 1.75 | 1.68 | 0.14 | 1.104 | 0.749 | 58.46 | 12.1 |
| 7.8 | 1.09 | 1.07 | 0.43 | -0.22 | 1.44 | 1.74 | 1.46 | 0.04 | 1.147 | 0.673 | 53.18 | 10.1 |
| 7.9 | 0.99 | 1.31 | 0.56 | -0.27 | 1.70 | 1.61 | 1.43 | 0.02 | 1.184 | 0.668 | 53.49 | 9.8 |
| 8.0 | 0.98 | 1.58 | 0.69 | -0.27 | 1.76 | 2.00 | 1.52 | -0.12 | 1.255 | 0.701 | 56.83 | 10.6 |
| 8.1 | 1.06 | 1.33 | 0.74 | -0.19 | 1.84 | 2.45 | 1.70 | -0.10 | 1.283 | 0.778 | 63.86 | 12.0 |
| 8.2 | 0.98 | 1.18 | 0.63 | -0.15 | 2.15 | 2.58 | 1.84 | -0.18 | 1.286 | 0.851 | 70.72 | 13.7 |
| 8.3 | 0.86 | 1.06 | 0.54 | 0.02 | 2.09 | 2.41 | 1.84 | -0.14 | 1.241 | 0.850 | 71.53 | 13.7 |
| 8.4 | 0.84 | 0.71 | 0.26 | -0.10 | 2.19 | 2.65 | 1.79 | 0.01 | 1.203 | 0.919 | 78.24 | 15.9 |
| 8.5 | 0.52 | 0.54 | 0.26 | -0.21 | 1.95 | 2.70 | 1.50 | -0.09 | 1.126 | 0.910 | 78.42 | 16.1 |
| 8.6 | 0.51 | 0.30 | 0.35 | -0.18 | 1.90 | 2.53 | 1.55 | -0.13 | 1.100 | 0.907 | 79.06 | 16.0 |
| 8.7 | 0.75 | 0.08 | 0.33 | -0.13 | 1.85 | 2.39 | 1.47 | -0.23 | 1.079 | 0.881 | 77.69 | 15.5 |
| 8.8 | 0.44 | 0.07 | 0.34 | -0.09 | 1.99 | 2.26 | 1.33 | -0.15 | 1.039 | 0.894 | 79.70 | 16.1 |
| 8.9 | 0.39 | -0.08 | 0.49 | -0.08 | 1.99 | 2.24 | 1.37 | -0.17 | 1.037 | 0.899 | 81.12 | 16.2 |
| 9.0 | 0.40 | -0.09 | 0.49 | -0.10 | 1.77 | 2.00 | 1.40 | -0.25 | 1.002 | 0.859 | 78.39 | 15.6 |
| 9.1 | 0.26 | -0.16 | 0.39 | -0.07 | 1.74 | 1.81 | 1.35 | -0.21 | 0.950 | 0.859 | 79.23 | 16.4 |
| 9.2 | 0.37 | -0.21 | 0.42 | -0.03 | 1.61 | 1.67 | 1.27 | -0.28 | 0.928 | 0.816 | 76.11 | 15.5 |
| 9.3 | 0.24 | -0.06 | 0.53 | 0.12 | 1.55 | 1.72 | 1.24 | -0.32 | 0.938 | 0.801 | 75.54 | 14.6 |
| 9.4 | 0.37 | -0.19 | 0.51 | 0.18 | 1.49 | 1.50 | 1.29 | -0.22 | 0.916 | 0.780 | 74.34 | 14.9 |
| 9.5 | 0.31 | -0.13 | 0.45 | 0.16 | 1.52 | 1.47 | 1.36 | -0.14 | 0.915 | 0.792 | 76.25 | 15.2 |
| 9.6 | 0.19 | -0.20 | 0.45 | 0.14 | 1.44 | 1.36 | 1.28 | -0.10 | 0.872 | 0.782 | 76.08 | 15.8 |
| 9.7 | 0.29 | -0.27 | 0.43 | 0.17 | 1.24 | 1.16 | 1.31 | -0.10 | 0.836 | 0.742 | 72.92 | 15.8 |
| 9.8 | 0.43 | -0.15 | 0.42 | 0.19 | 1.31 | 1.00 | 1.36 | -0.01 | 0.860 | 0.711 | 70.67 | 14.7 |
| 9.9 | 0.45 | -0.05 | 0.29 | 0.11 | 1.27 | 0.91 | 1.22 | 0.00 | 0.832 | 0.680 | 68.23 | 13.9 |
| 10.0 | 0.47 | 0.19 | 0.25 | 0.08 | 1.32 | 0.74 | 1.13 | -0.05 | 0.840 | 0.633 | 64.16 | 11.8 |
| 10.1 | 0.28 | 0.27 | 0.21 | 0.11 | 1.29 | 0.89 | 0.98 | -0.06 | 0.818 | 0.646 | 66.13 | 12.1 |
| 10.2 | 0.22 | 0.27 | 0.33 | 0.08 | 1.34 | 0.80 | 0.99 | 0.06 | 0.822 | 0.635 | 65.61 | 11.7 |
| 10.3 | 0.23 | 0.38 | 0.36 | 0.04 | 1.12 | 0.94 | 0.90 | 0.01 | 0.825 | 0.598 | 62.41 | 10.5 |
| 10.4 | 0.36 | 0.27 | 0.44 | 0.01 | 1.04 | 0.82 | 0.97 | -0.03 | 0.826 | 0.573 | 60.35 | 9.9 |
| 10.5 | 0.43 | 0.35 | 0.35 | 0.07 | 0.95 | 0.72 | 0.84 | -0.07 | 0.805 | 0.519 | 55.20 | 8.7 |
| 10.6 | 0.44 | 0.44 | 0.36 | 0.12 | 1.13 | 0.75 | 0.74 | -0.11 | 0.830 | 0.526 | 56.49 | 8.4 |
| 11.0 | 0.37 | 0.57 | 0.61 | 0.09 | 0.93 | 0.73 | 0.73 | 0.07 | 0.857 | 0.466 | 52.00 | 6.6 |
| 11.5 | 0.51 | 0.66 | 0.77 | 0.10 | 0.56 | 0.66 | 0.58 | 0.05 | 0.875 | 0.343 | 40.03 | 4.0 |
| 12.0 | 0.67 | 0.63 | 0.81 | 0.05 | 0.65 | 0.65 | 0.51 | 0.07 | 0.904 | 0.334 | 40.57 | 3.3 |
| 12.5 | 0.87 | 0.84 | 0.95 | -0.01 | 0.50 | 0.51 | 0.55 | 0.02 | 0.980 | 0.267 | 33.88 | 1.8 |
| 13.0 | 0.98 | 0.89 | 0.93 | 0.00 | 0.49 | 0.49 | 0.55 | 0.11 | 1.000 | 0.254 | 33.45 | 1.6 |
| 13.5 | 1.16 | 1.06 | 1.12 | -0.06 | 0.48 | 0.47 | 0.39 | -0.03 | 1.076 | 0.207 | 28.33 | 1.1 |
| 14.0 | 1.37 | 1.18 | 1.35 | -0.04 | 0.58 | 0.52 | 0.51 | -0.04 | 1.164 | 0.231 | 32.80 | 1.7 |
| 14.5 | 1.41 | 1.24 | 1.39 | 0.05 | 0.67 | 0.58 | 0.42 | 0.01 | 1.182 | 0.235 | 34.57 | 1.9 |
| 15.0 | 1.40 | 1.34 | 1.55 | -0.12 | 0.74 | 0.74 | 0.67 | 0.11 | 1.230 | 0.291 | 44.31 | 2.8 |
| 15.5 | 1.27 | 1.13 | 1.37 | -0.17 | 0.95 | 0.74 | 1.19 | -0.17 | 1.192 | 0.403 | 63.26 | 4.0 |
| 16.0 | 1.21 | 1.52 | 1.21 | 0.26 | 0.97 | 0.67 | 0.91 | -0.23 | 1.199 | 0.355 | 57.54 | 3.9 |
| 16.5 | 1.54 | 1.42 | 1.34 | 0.19 | 1.09 | 1.22 | 1.17 | -0.03 | 1.280 | 0.453 | 75.80 | 5.4 |
| 17.0 | 1.00 | 1.32 | 1.06 | 0.13 | 1.08 | 1.08 | 1.12 | 0.07 | 1.161 | 0.471 | 81.07 | 5.2 |
| 17.5 | 1.04 | 1.26 | 1.08 | 0.04 | 0.90 | 0.70 | 0.93 | 0.09 | 1.125 | 0.374 | 66.39 | 3.4 |
| 18.0 | 1.18 | 1.35 | 1.19 | 0.05 | 1.12 | 0.87 | 1.00 | 0.03 | 1.190 | 0.420 | 76.61 | 4.3 |
| 18.5 | 1.15 | 1.32 | 1.03 | -0.11 | 0.91 | 1.10 | 0.98 | 0.12 | 1.163 | 0.429 | 80.44 | 4.5 |
| 19.0 | 1.29 | 1.59 | 1.28 | 0.05 | 1.10 | 1.13 | 0.83 | 0.10 | 1.246 | 0.411 | 79.06 | 4.4 |
| 19.5 | 0.85 | 0.95 | 1.04 | -0.11 | 1.36 | 1.24 | 1.20 | 0.31 | 1.125 | 0.562 | 111.08 | 7.0 |
| 20.0 | 0.80 | 1.06 | 1.33 | -0.15 | 1.08 | 1.49 | 1.55 | 0.24 | 1.182 | 0.580 | 117.62 | 7.3 |
| 20.5 | 1.04 | 0.86 | 0.92 | -0.04 | 1.07 | 1.33 | 1.28 | -0.08 | 1.115 | 0.551 | 114.52 | 6.7 |
| 21.0 | 0.81 | 0.80 | 0.85 | 0.00 | 1.17 | 1.22 | 1.37 | -0.03 | 1.076 | 0.582 | 123.77 | 7.4 |
| 21.5 | 0.84 | 0.52 | 0.75 | -0.08 | 1.40 | 1.62 | 1.57 | 0.01 | 1.092 | 0.701 | 152.67 | 10.4 |
| 22.0 | 0.61 | 0.45 | 0.44 | 0.03 | 1.53 | 1.41 | 1.54 | -0.04 | 1.018 | 0.733 | 163.39 | 11.7 |
| 22.5 | 0.21 | 0.23 | 0.28 | 0.08 | 1.09 | 1.00 | 1.32 | 0.07 | 0.837 | 0.678 | 154.72 | 12.8 |
| 23.0 | 0.38 | 0.47 | 0.37 | 0.02 | 1.00 | 0.82 | 0.99 | 0.00 | 0.845 | 0.554 | 129.09 | 8.9 |

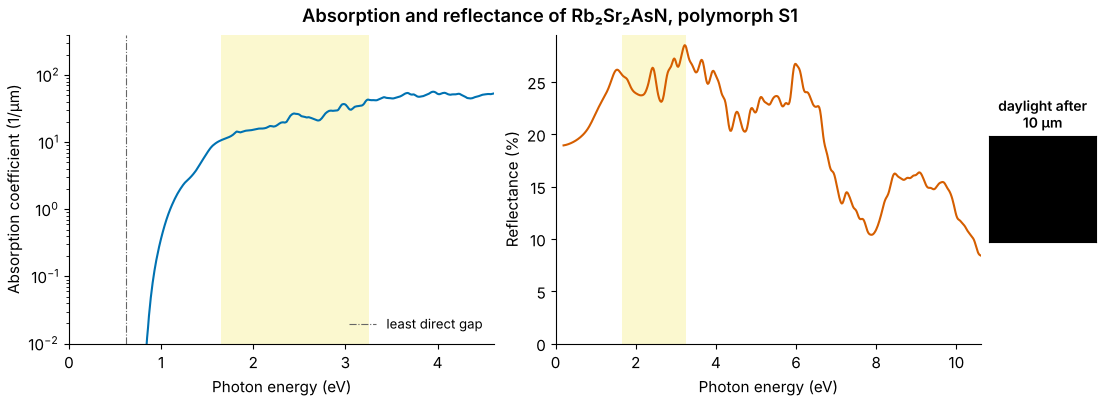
The absorption coefficient of the mean permittivity (left), and the reflectance face on as a mean over polarisations, smoothed by 0.05 eV (middle), moved up by 0.37 eV to HSE06's gap. Yellow marks the visible range. The square is the colour of daylight after 10 µm of the crystal, with no loss to reflection.

Daylight that has passed 10 µm of the crystal has the CIELAB coordinates L* 0, a* 0, b* 0, which is black. With no shift it has L* 0, a* 0, b* 0, which is black. Daylight and the eye are the CIE's standards, D65 and the observer of 1931.

These are the most prominent peaks of the mean ε₂ between bands below 11 eV, after smoothing by 0.1 eV. The shares are those of the transitions within 0.25 eV of each, by the shells on which they start and end.

| Energy (eV) | ε₂ | Largest shares |
| --- | --- | --- |
| 2.44 | 4.90 | As p → As p 9% and As p → Rb s 9% |
| 3.34 | 5.90 | N p → Sr d 10%, As p → Sr d 10% and As p → Rb d 9% |
| 5.06 | 4.31 | N p → Sr d 15%, As p → Sr d 15% and As p → Rb d 12% |
| 8.34 | 2.16 | N p → Sr d 22%, As p → Sr d 16% and N p → Rb d 13% |

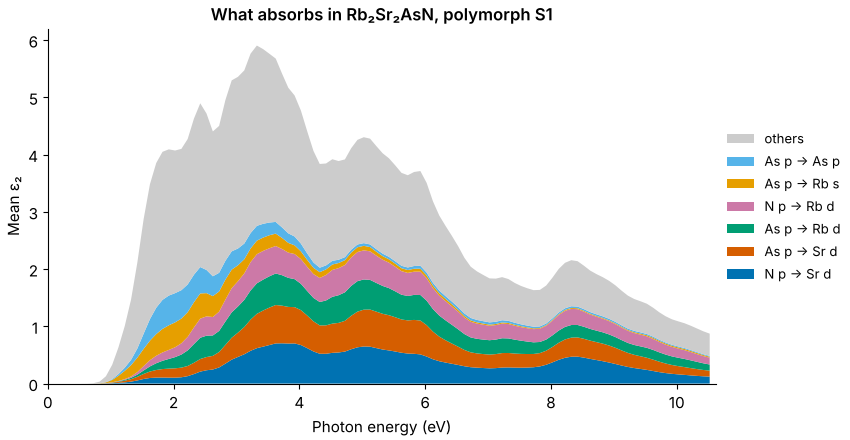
The mean ε₂, moved up by 0.37 eV to HSE06's gap, smoothed by 0.1 eV and split by the shells on which its transitions start and end. The shares are those at the coarser mesh's points, by the states' weights in the atoms' spheres.

#### Energy loss and films

A fast electron loses energy in proportion to −Im(1/ε), which peaks at a plasmon, where ε₁ passes through zero. A peak at which ε₁ stays far from zero comes from transitions between bands, and the main plasmon can lie above the range shown. Local fields, which are left out, move such peaks, and transitions above 30 eV count here only by their static part.

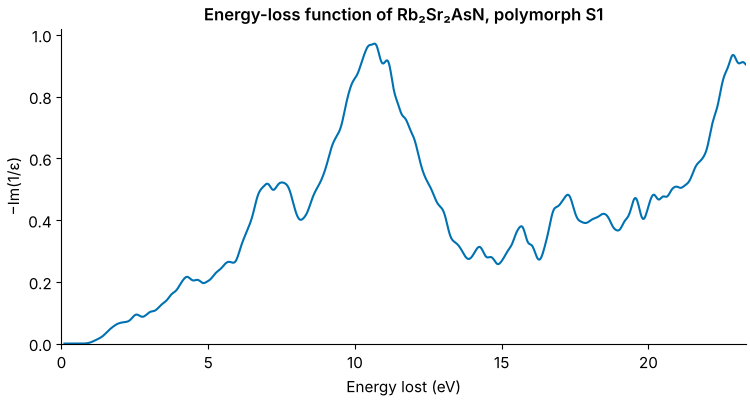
The loss function of the mean permittivity, as fast electrons would see it at small angles, moved up by 0.37 eV to HSE06's gap, smoothed by 0.1 eV.

| Peak (eV) | −Im(1/ε) | ε₁ there | ε₂ there |
| --- | --- | --- | --- |
| 7.52 | 0.52 | 0.49 | 1.68 |
| 10.66 | 0.97 | 0.40 | 0.87 |
| 15.66 | 0.38 | 1.23 | 0.91 |
| 17.26 | 0.48 | 1.01 | 0.99 |

A free-standing film of thickness d passes the share |(1 − r²) e^(iδ) / (1 − r² e^(2iδ))|² of the light, with r = (√ε − 1)/(√ε + 1) and δ = 2π √ε d/λ. The table gives it in %, for the mean permittivity.

| Wavelength (nm) | 50 nm | 200 nm | 1000 nm |
| --- | --- | --- | --- |
| 193 | 3.1 | 0.0 | 0.0 |
| 248 | 4.8 | 0.0 | 0.0 |
| 355 | 7.8 | 0.0 | 0.0 |
| 405 | 14.5 | 0.2 | 0.0 |
| 486 | 18.4 | 0.6 | 0.0 |
| 589 | 23.1 | 2.6 | 0.0 |
| 656 | 23.7 | 3.4 | 0.0 |
| 1064 | 48.0 | 57.7 | 11.1 |
| 1550 | 74.4 | 52.5 | 44.4 |
| 2500 | 89.2 | 47.4 | 95.6 |

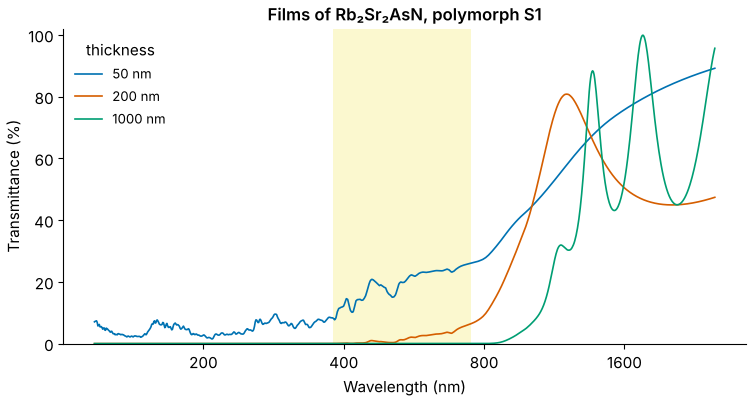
The transmittance of free-standing films of fine grains, with their interference fringes, moved up by 0.37 eV to HSE06's gap. Yellow marks the visible range.

#### Refractive index

Under the gap the principal indices are the roots of the tensor's eigenvalues, and the birefringence is the greatest less the least. The lattice's part, which lowers the index in the infrared, is left out.

| Wavelength (nm) | Least | Middle | Greatest | Mean | Birefringence |
| --- | --- | --- | --- | --- | --- |
| 2500 | 2.405 | 2.548 | 2.768 | 2.574 | 0.363 |
| 5000 | 2.383 | 2.523 | 2.726 | 2.544 | 0.343 |

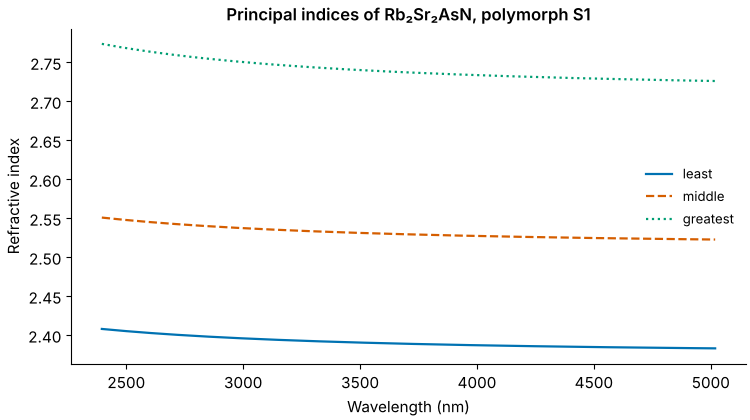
The three principal refractive indices where the crystal doesn't absorb by direct transitions, moved up by 0.37 eV to HSE06's gap. The lattice's part is left out.

#### Excitons

The gap is indirect, so this is the exciton between the two band edges, and not the one that light makes directly. The band structure's run gave the edges' curvatures along x, y and z, as inverse masses in units of the free electron's: 0.472, 0.772, -0.021 for holes and 5.144, 3.727, 4.535 for electrons. Their means are 0.408 and 4.469, so the reduced mass is μ = 1/(0.408 + 4.469) = 0.205. With the electronic permittivity ε = 6.44, the hydrogen model binds an exciton by 13.606 eV × μ/ε² = 67 meV, at a radius of 0.529 Å × ε/μ = 16.6 Å. The model leaves out the masses' anisotropy, and the lattice's own screening, which would lower the binding. kT at 300 K is 25.9 meV.

#### As a solar absorber

A film of thickness d with a mirror behind it absorbs the share 1 − exp(−2αd) of each energy in the standard spectrum AM1.5G (ASTM G173, 1000 W/m²), which gives its short-circuit current J. Its dark current is taken as the emission of a perfect absorber with its gap of 0.5598 eV, without spin–orbit coupling, at 300 K: J₀ = 2πq (kT)³ (x² + 2x + 2) exp(−x)/(h³c²) = 5.55e-05 mA/cm², with q the electron's charge and x the gap over kT. So a weak edge lowers the current, and isn't allowed to raise the open-circuit voltage, V = kT ln(J/J₀ + 1)/q. The efficiency is the greatest power on the diode's curve, J × V × the fill factor, over the sunlight's. All the sunlight above the gap would give 64.3 mA/cm² and 17.5%, which is Shockley and Queisser's limit. Defects, reflection and transport are left out.

| Thickness (nm) | J (mA/cm²) | Share of the light above the gap (%) | V (V) | Fill factor | Efficiency (%) |
| --- | --- | --- | --- | --- | --- |
| 50 | 26.98 | 42 | 0.339 | 0.743 | 6.8 |
| 100 | 34.53 | 54 | 0.345 | 0.746 | 8.9 |
| 200 | 40.05 | 62 | 0.349 | 0.748 | 10.4 |
| 500 | 45.32 | 70 | 0.352 | 0.749 | 11.9 |
| 1000 | 48.14 | 75 | 0.353 | 0.750 | 12.8 |
| 2000 | 50.14 | 78 | 0.355 | 0.751 | 13.3 |
| 5000 | 51.82 | 81 | 0.355 | 0.751 | 13.8 |

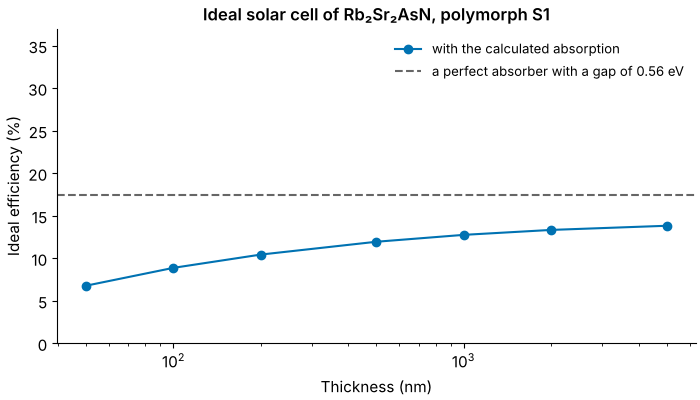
An ideal solar cell's efficiency against the film's thickness, with two passes of the light and a perfect absorber's dark current.

#### Error bars

Each value was found again from the coarser mesh's spectrum, and with the gap raised by its own error bar. Its error bar is the root of the sum of the two changes' squares. That covers the sampling of the Brillouin zone alone. The last column has each value with r²SCAN+rVV10's own gap, and so shows how much it hangs on the functional. Neither covers excitons, local fields or the lattice's motion.

|  | Finer mesh | Coarser mesh | Gap raised by its error bar | ± | With no shift |
| --- | --- | --- | --- | --- | --- |
| Mean electronic permittivity after the shift | 6.444 | 6.546 | 6.404 | 0.109 | 7.226 |
| Least principal permittivity | 5.647 | 5.729 | 5.616 | 0.088 | 6.225 |
| Greatest principal permittivity | 7.362 | 7.569 | 7.308 | 0.214 | 8.419 |
| Mean index at 2500 nm | 2.5737 | 2.5926 | 2.5643 | 0.0211 | – |
| Birefringence at 2500 nm without local fields | 0.3631 | 0.3836 | 0.3585 | 0.0210 | – |
| Energy at which absorption first reaches 1 per µm (eV) | 1.098 | 1.160 | 1.119 | 0.065 | 0.783 |
| Absorption 0.5 eV above the least direct gap (1/µm) | 1.16 | 0.74 | 1.18 | 0.42 | 0.75 |
| Absorption 1 eV above the least direct gap (1/µm) | 10.16 | 9.01 | 10.32 | 1.16 | 7.69 |
| Ideal solar efficiency of a 500 nm film (%) | 11.95 | 11.46 | 12.60 | 0.81 | – |
| Ideal solar efficiency of a 2 µm film (%) | 13.34 | 13.03 | 14.09 | 0.82 | – |
| Solar limit of a perfect absorber with the same gap (%) | 17.50 | 17.50 | 18.38 | 0.88 | – |
| Reflectance at 589 nm (%) | 23.59 | 25.09 | 23.68 | 1.50 | 26.18 |

The error bar of HSE06's gaps is the 0.0237 eV between its two meshes, and covers the mesh alone.

#### Limits

The least gap is 0.06 eV under the least direct one, and absorption between the two, which needs a phonon, is left out.

The shift rests on HSE06. Another hybrid can give another gap, which the error bars don't cover.

Tetrahedra give too little absorption just above a light band's edge, and that converges slowly with the mesh. So the onset may be too high, and any thin film's efficiency too low, by more than their error bars.

Local fields differ between the axes, so they can change the birefringence by far more than its error bar here. A self-consistent response to a field includes them, and this spectrum doesn't.



Further known sources of error: the limited number of empty bands.

## Carrier masses of Rb2Sr2AsN (S1)

The bands are VASP's, in r²SCAN, with a Hubbard U where the polymorph has one.

The values are those of state S1, which stands for the polymorph.

### The bands

The cell, in Å, is the one relaxed in r²SCAN+rVV10, with 12 atoms. Tensors below are in its Cartesian frame, directions in square brackets are the nearest short multiples of its vectors, within 8°, and k-points are fractions of its reciprocal vectors.

```
    0.0000    -5.2074     0.0000
   -6.3652     2.6037     0.0178
   -2.0666     2.6037   -12.2340
```

The density was found in r²SCAN without spin–orbit coupling, in VASP, with plane waves to 500 eV on a 6×6×6 mesh. rVV10, which serves the forces, is left out.

VASP printed these iterations, with the energy, its change and the residuals:

```
       N       E                     dE             d eps       ncg     rms          rms(c)
DAV:   1    -0.200247513608E+03   -0.20025E+03   -0.82223E+00 13528   0.110E+01    0.354E+01
DAV:   2    -0.199681904689E+03    0.56561E+00   -0.37850E+00 15704   0.704E+00    0.134E+01
DAV:   3    -0.199656169324E+03    0.25735E-01   -0.92581E-01 16072   0.339E+00    0.116E+01
DAV:   4    -0.199636940823E+03    0.19229E-01   -0.98130E-02 14432   0.111E+00    0.997E+00
DAV:   5    -0.199626463079E+03    0.10478E-01   -0.92541E-02 15944   0.891E-01    0.140E+00
DAV:   6    -0.199626790337E+03   -0.32726E-03   -0.68982E-03 15000   0.319E-01    0.837E-01
DAV:   7    -0.199626546470E+03    0.24387E-03   -0.26759E-03 15120   0.184E-01    0.682E-01
DAV:   8    -0.199626777337E+03   -0.23087E-03   -0.10835E-03 13544   0.103E-01    0.779E-01
DAV:   9    -0.199626516725E+03    0.26061E-03   -0.17302E-03 14320   0.137E-01    0.104E-01
DAV:  10    -0.199626527296E+03   -0.10571E-04   -0.14263E-04  9048   0.428E-02    0.770E-02
DAV:  11    -0.199626525211E+03    0.20853E-05   -0.10832E-05  6304   0.240E-02
   1 F= -.19962653E+03 E0= -.19962653E+03  d E =-.121433E-09
```

Transport needs the bands' slopes within a few kT of each edge, which a uniform mesh smooths over where a valley is narrow. So the levels were found on an 8×8×8 mesh, and its spacing was then halved, up to three times, wherever a band bends sharply near an edge. That gave 164 distinct k-points, 150 of them on the uniform mesh. 11 valence and 2 conduction bands come within 1.2 eV of the edges, and BoltzTraP2 fitted each by a Fourier series that reaches 181 Å in real space. The density, the levels and the fit took 1071 s on 16 CPUs (AMD EPYC).

These are the levels in eV that VASP returned at the 160 k-points that come nearest to either edge, with the nearest first. V1 is the highest valence level and C1 the lowest conduction level.

| k | V3 | V2 | V1 | C1 | C2 |
| --- | --- | --- | --- | --- | --- |
| (0, 0, 0) | 2.0284 | 2.0286 | 2.2309 | 2.5157 | 3.8871 |
| (0.25, 0.375, 0.375) | 1.9342 | 2.0615 | 2.2779 | 3.7841 | 4.3574 |
| (0.25, 0.375, 0.25) | 1.9351 | 2.0689 | 2.2766 | 3.7885 | 4.3724 |
| (0.25, 0.375, 0.125) | 1.9356 | 2.0834 | 2.2737 | 3.7993 | 4.4142 |
| (0.125, 0.375, 0) | 1.9535 | 2.1737 | 2.2728 | 3.7455 | 4.4753 |
| (0.125, 0.375, −0.125) | 1.9578 | 2.1730 | 2.2721 | 3.7510 | 4.4944 |
| (0, 0, 0.062) | 2.0313 | 2.0369 | 2.2307 | 2.5335 | 3.8735 |
| (0.25, 0.375, 0) | 1.9353 | 2.0951 | 2.2707 | 3.8102 | 4.4709 |
| (0.25, 0.375, −0.125) | 1.9350 | 2.0994 | 2.2694 | 3.8149 | 4.5057 |
| (0.125, 0.375, 0.125) | 1.9566 | 2.1767 | 2.2684 | 3.7408 | 4.4434 |
| (0.125, 0.375, −0.25) | 1.9676 | 2.1751 | 2.2665 | 3.7539 | 4.4815 |
| (0, 0.5, 0.5) | 2.0966 | 2.1310 | 2.2660 | 3.7672 | 4.3780 |
| (0, 0.375, −0.375) | 2.0855 | 2.1104 | 2.2626 | 3.6745 | 4.4460 |
| (0, 0.5, 0.375) | 2.0984 | 2.1346 | 2.2619 | 3.7693 | 4.3841 |
| (0, 0.375, 0.5) | 2.0788 | 2.1187 | 2.2612 | 3.6609 | 4.4227 |
| (0.125, 0.375, 0.25) | 1.9642 | 2.1808 | 2.2608 | 3.7397 | 4.4148 |
| (0.125, 0.375, −0.375) | 1.9760 | 2.1795 | 2.2588 | 3.7527 | 4.4446 |
| (0, 0.375, −0.25) | 2.0922 | 2.1102 | 2.2569 | 3.6663 | 4.4663 |
| (0.25, 0.25, 0.5) | 1.9576 | 2.0475 | 2.2564 | 3.7311 | 4.4017 |
| (0.25, 0.25, −0.375) | 1.9519 | 2.0551 | 2.2560 | 3.7341 | 4.4260 |
| (0.125, 0.375, 0.375) | 1.9730 | 2.1841 | 2.2542 | 3.7428 | 4.4020 |
| (0.25, 0.25, 0.375) | 1.9564 | 2.0537 | 2.2541 | 3.7272 | 4.3778 |
| (0.125, 0.375, 0.5) | 1.9781 | 2.1837 | 2.2533 | 3.7482 | 4.4126 |
| (0.25, 0.25, −0.25) | 1.9462 | 2.0688 | 2.2530 | 3.7342 | 4.4280 |
| (0, 0.375, 0.375) | 2.0762 | 2.1312 | 2.2528 | 3.6332 | 4.4103 |
| (0, 0.25, −0.375) | 2.0736 | 2.0821 | 2.2514 | 3.4396 | 4.0441 |
| (0, 0.5, 0.25) | 2.1022 | 2.1447 | 2.2506 | 3.7743 | 4.3952 |
| (0, 0.25, −0.25) | 2.0705 | 2.0745 | 2.2503 | 3.3929 | 4.0542 |
| (0.25, 0.25, 0.25) | 1.9466 | 2.0714 | 2.2499 | 3.7242 | 4.3779 |
| (0.25, 0.25, −0.125) | 1.9420 | 2.0827 | 2.2487 | 3.7308 | 4.4315 |
| (0, 0.25, 0.5) | 2.0678 | 2.0968 | 2.2475 | 3.4036 | 4.1106 |
| (0, 0.375, −0.125) | 2.0971 | 2.1206 | 2.2462 | 3.6404 | 4.4601 |
| (0.25, 0.25, 0.125) | 1.9405 | 2.0867 | 2.2461 | 3.7237 | 4.4008 |
| (0.25, 0.25, 0) | 1.9397 | 2.0906 | 2.2456 | 3.7263 | 4.4263 |
| (0, 0.25, −0.125) | 2.0694 | 2.0703 | 2.2448 | 3.3009 | 4.1293 |
| (0, 0.375, 0.25) | 2.0822 | 2.1434 | 2.2403 | 3.6070 | 4.4041 |
| (0, 0.25, 0.375) | 2.0573 | 2.1085 | 2.2400 | 3.3191 | 4.2056 |
| (0, 0.25, 0) | 2.0570 | 2.0847 | 2.2374 | 3.2244 | 4.2334 |
| (0, 0.125, −0.25) | 2.0530 | 2.0549 | 2.2373 | 3.0380 | 3.7269 |
| (0, 0.125, −0.125) | 2.0396 | 2.0444 | 2.2364 | 2.8766 | 3.8749 |
| (0, 0.5, 0.125) | 2.1054 | 2.1586 | 2.2358 | 3.7793 | 4.3992 |
| (0, 0.125, −0.375) | 2.0617 | 2.0705 | 2.2355 | 3.1857 | 3.6033 |
| (0, 0.375, 0) | 2.0981 | 2.1372 | 2.2349 | 3.6118 | 4.4287 |
| (0, 0.125, 0) | 2.0341 | 2.0432 | 2.2334 | 2.7734 | 3.9889 |
| (0, 0.25, 0.25) | 2.0453 | 2.1118 | 2.2332 | 3.2386 | 4.2811 |
| (0, 0.062, −0.125) | 2.0358 | 2.0469 | 2.2326 | 2.6901 | 3.8250 |
| (0, 0.062, −0.062) | 2.0313 | 2.0401 | 2.2323 | 2.6279 | 3.8798 |
| (0, 0.25, 0.125) | 2.0438 | 2.1026 | 2.2322 | 3.2008 | 4.3078 |
| (0, 0.125, 0.5) | 2.0650 | 2.0835 | 2.2318 | 3.1652 | 3.6416 |
| (0, 0.062, 0) | 2.0321 | 2.0337 | 2.2316 | 2.5920 | 3.9137 |
| (0, 0.375, 0.125) | 2.0924 | 2.1475 | 2.2315 | 3.5979 | 4.4067 |
| (0, 0.062, 0.062) | 2.0330 | 2.0382 | 2.2305 | 2.5872 | 3.9219 |
| (0, 0, 0.125) | 2.0387 | 2.0477 | 2.2301 | 2.5841 | 3.8348 |
| (0, 0.125, 0.125) | 2.0380 | 2.0615 | 2.2297 | 2.7660 | 4.0183 |
| (0, 0, 0.188) | 2.0483 | 2.0556 | 2.2292 | 2.6605 | 3.7754 |
| (0, 0.062, 0.125) | 2.0426 | 2.0474 | 2.2292 | 2.6147 | 3.9027 |
| (0, 0.125, 0.375) | 2.0642 | 2.0872 | 2.2283 | 3.0112 | 3.7987 |
| (0, 0, 0.25) | 2.0583 | 2.0605 | 2.2281 | 2.7546 | 3.7001 |
| (0, 0.062, 0.188) | 2.0532 | 2.0576 | 2.2279 | 2.6712 | 3.8589 |
| (0.125, 0.25, 0) | 1.9774 | 2.1640 | 2.2276 | 3.4938 | 4.4113 |
| (0, 0.125, 0.25) | 2.0553 | 2.0791 | 2.2275 | 2.8574 | 3.9425 |
| (0, 0.5, 0) | 2.1066 | 2.1665 | 2.2275 | 3.7814 | 4.3981 |
| (0.125, 0.25, −0.125) | 1.9831 | 2.1623 | 2.2275 | 3.5196 | 4.3469 |
| (0, 0, 0.375) | 2.0648 | 2.0741 | 2.2259 | 2.9646 | 3.5217 |
| (0, 0, 0.5) | 2.0657 | 2.0800 | 2.2249 | 3.1028 | 3.3956 |
| (0.125, 0.25, 0.125) | 1.9822 | 2.1676 | 2.2238 | 3.4973 | 4.4215 |
| (0.125, 0.25, −0.25) | 1.9936 | 2.1640 | 2.2233 | 3.5605 | 4.3031 |
| (0.125, 0.25, 0.25) | 1.9942 | 2.1714 | 2.2184 | 3.5273 | 4.3961 |
| (0.125, 0.25, −0.375) | 2.0028 | 2.1689 | 2.2170 | 3.5919 | 4.2986 |
| (0.125, 0.25, 0.375) | 2.0041 | 2.1742 | 2.2137 | 3.5671 | 4.3648 |
| (0.125, 0.25, 0.5) | 2.0070 | 2.1735 | 2.2128 | 3.5942 | 4.3271 |
| (0.062, 0, −0.125) | 2.0387 | 2.0632 | 2.2058 | 2.6565 | 3.8723 |
| (0.062, 0, −0.188) | 2.0441 | 2.0704 | 2.2057 | 2.7198 | 3.8150 |
| (0.062, 0, −0.062) | 2.0320 | 2.0593 | 2.2057 | 2.6177 | 3.9089 |
| (0.062, 0, 0) | 2.0296 | 2.0603 | 2.2053 | 2.6080 | 3.9196 |
| (0.062, 0, 0.062) | 2.0376 | 2.0659 | 2.2048 | 2.6289 | 3.9026 |
| (0.25, 0.125, 0.5) | 1.9816 | 2.0162 | 2.2047 | 3.5969 | 4.1677 |
| (0.062, 0, 0.125) | 2.0454 | 2.0745 | 2.2042 | 2.6779 | 3.8606 |
| (0.25, 0.125, −0.375) | 1.9712 | 2.0135 | 2.2039 | 3.5782 | 4.1843 |
| (0.25, 0.125, 0.375) | 1.9816 | 2.0349 | 2.2022 | 3.5918 | 4.1987 |
| (0.25, 0.125, −0.25) | 1.9607 | 2.0274 | 2.2000 | 3.5487 | 4.2403 |
| (0.25, 0.125, 0.25) | 1.9728 | 2.0556 | 2.1973 | 3.5676 | 4.2663 |
| (0.375, 0.25, 0.375) | 1.9027 | 2.0054 | 2.1971 | 3.8652 | 4.2225 |
| (0.375, 0.25, 0.25) | 1.9053 | 2.0073 | 2.1951 | 3.8633 | 4.2156 |
| (0.25, 0.125, −0.125) | 1.9549 | 2.0491 | 2.1947 | 3.5267 | 4.3154 |
| (0.25, 0.125, 0.125) | 1.9608 | 2.0681 | 2.1924 | 3.5398 | 4.3431 |
| (0.25, 0.125, 0) | 1.9543 | 2.0659 | 2.1911 | 3.5235 | 4.3715 |
| (0.375, 0.25, 0.5) | 1.8986 | 2.0299 | 2.1909 | 3.8753 | 4.2543 |
| (0.375, 0.25, 0.125) | 1.9021 | 2.0379 | 2.1854 | 3.8700 | 4.2363 |
| (0.375, 0.25, −0.375) | 1.8946 | 2.0586 | 2.1781 | 3.8874 | 4.3045 |
| (0.375, 0.25, 0) | 1.8981 | 2.0704 | 2.1702 | 3.8811 | 4.2805 |
| (0.125, 0.125, 0.375) | 2.0266 | 2.1562 | 2.1690 | 3.3139 | 3.9770 |
| (0.125, 0.125, 0.5) | 2.0229 | 2.1562 | 2.1672 | 3.3791 | 3.8843 |
| (0.125, 0.125, 0.25) | 2.0249 | 2.1554 | 2.1669 | 3.2180 | 4.0991 |
| (0.125, 0.125, 0.125) | 2.0159 | 2.1534 | 2.1629 | 3.1444 | 4.1932 |
| (0.125, 0.125, −0.375) | 2.0161 | 2.1552 | 2.1629 | 3.3499 | 3.8904 |
| (0.375, 0.25, −0.25) | 1.8922 | 2.0830 | 2.1629 | 3.8938 | 4.3503 |
| (0.375, 0.125, 0.375) | 1.9255 | 1.9934 | 2.1610 | 3.7943 | 4.2122 |
| (0.125, 0.125, −0.25) | 2.0080 | 2.1520 | 2.1602 | 3.2534 | 3.9823 |
| (0.125, 0.125, 0) | 2.0046 | 2.1509 | 2.1601 | 3.1231 | 4.1967 |
| (0.125, 0.125, −0.125) | 2.0020 | 2.1499 | 2.1594 | 3.1640 | 4.1009 |
| (0.375, 0.125, 0.25) | 1.9311 | 2.0010 | 2.1582 | 3.7874 | 4.2189 |
| (0.375, 0.25, −0.125) | 1.8939 | 2.0900 | 2.1577 | 3.8908 | 4.3324 |
| (0.375, 0.125, 0.5) | 1.9120 | 2.0089 | 2.1571 | 3.8009 | 4.2249 |
| (0.25, 0, 0.375) | 1.9816 | 2.0191 | 2.1558 | 3.4634 | 3.9454 |
| (0.25, 0, 0.25) | 1.9863 | 2.0278 | 2.1541 | 3.4132 | 4.0365 |
| (0.25, 0, 0.5) | 1.9745 | 2.0059 | 2.1515 | 3.4567 | 3.9418 |
| (0.375, 0.125, 0.125) | 1.9183 | 2.0320 | 2.1486 | 3.7838 | 4.2442 |
| (0.375, 0.125, −0.375) | 1.9054 | 2.0294 | 2.1475 | 3.8037 | 4.2483 |
| (0.25, 0, 0.125) | 1.9797 | 2.0377 | 2.1465 | 3.3521 | 4.1619 |
| (0.125, 0, 0.5) | 2.0337 | 2.1347 | 2.1464 | 3.2180 | 3.5741 |
| (0.125, 0, −0.375) | 2.0302 | 2.1256 | 2.1450 | 3.0965 | 3.6904 |
| (0.125, 0, 0.375) | 2.0361 | 2.1387 | 2.1445 | 3.1623 | 3.6380 |
| (0.125, 0, 0.25) | 2.0370 | 2.1325 | 2.1435 | 3.0134 | 3.7960 |
| (0.25, 0, −0.375) | 1.9810 | 1.9930 | 2.1431 | 3.3985 | 4.0246 |
| (0.125, 0, 0.125) | 2.0339 | 2.1191 | 2.1425 | 2.8850 | 3.9373 |
| (0.125, 0, −0.25) | 2.0254 | 2.1141 | 2.1422 | 2.9474 | 3.8456 |
| (0.125, 0, 0) | 2.0239 | 2.1072 | 2.1410 | 2.8220 | 4.0089 |
| (0.125, 0, −0.125) | 2.0181 | 2.1056 | 2.1405 | 2.8452 | 3.9695 |
| (0.25, 0, 0) | 1.9674 | 2.0448 | 2.1359 | 3.3115 | 4.2643 |
| (0.25, −0.125, 0.375) | 1.9738 | 2.0143 | 2.1358 | 3.4154 | 3.8323 |
| (0.375, 0.125, −0.25) | 1.9037 | 2.0524 | 2.1348 | 3.8003 | 4.2717 |
| (0.375, 0.125, 0) | 1.9114 | 2.0594 | 2.1344 | 3.7857 | 4.2729 |
| (0.25, 0, −0.25) | 1.9700 | 2.0159 | 2.1340 | 3.3384 | 4.1435 |
| (0.25, −0.125, 0.25) | 1.9793 | 2.0082 | 2.1316 | 3.3712 | 3.8943 |
| (0.25, 0, −0.125) | 1.9636 | 2.0384 | 2.1300 | 3.3060 | 4.2511 |
| (0.5, 0.25, 0.25) | 1.8764 | 1.9660 | 2.1291 | 3.8802 | 4.1692 |
| (0.375, 0.125, −0.125) | 1.9069 | 2.0684 | 2.1264 | 3.7926 | 4.2836 |
| (0.5, 0.25, 0.125) | 1.8678 | 1.9811 | 2.1260 | 3.8825 | 4.1820 |
| (0.25, −0.125, 0.125) | 1.9879 | 2.0049 | 2.1196 | 3.2910 | 4.0262 |
| (0.375, 0, 0.25) | 1.9426 | 1.9897 | 2.1194 | 3.6976 | 4.2269 |
| (0.5, 0.125, 0.125) | 1.9004 | 1.9815 | 2.1181 | 3.8681 | 4.1671 |
| (0.5, 0.25, 0) | 1.8595 | 2.0092 | 2.1176 | 3.8882 | 4.2176 |
| (0.375, 0, 0.125) | 1.9277 | 2.0121 | 2.1175 | 3.6808 | 4.2944 |
| (0.5, 0.125, 0) | 1.8913 | 2.0017 | 2.1153 | 3.8636 | 4.2053 |
| (0.375, 0, 0.375) | 1.9430 | 1.9785 | 2.1134 | 3.7114 | 4.1825 |
| (0.5, 0.125, 0.25) | 1.9098 | 1.9724 | 2.1130 | 3.8827 | 4.1397 |
| (0.375, 0, 0) | 1.9174 | 2.0319 | 2.1064 | 3.6708 | 4.3304 |
| (0.5, 0.25, −0.375) | 1.8546 | 2.0342 | 2.1062 | 3.8944 | 4.2672 |
| (0.5, 0, 0) | 1.9053 | 2.0016 | 2.1054 | 3.8581 | 4.1644 |
| (0.5, 0.125, −0.125) | 1.8862 | 2.0215 | 2.1047 | 3.8716 | 4.2315 |
| (0.25, −0.125, 0) | 1.9686 | 2.0321 | 2.1029 | 3.2290 | 4.1632 |
| (0.5, 0.125, 0.375) | 1.9022 | 1.9913 | 2.1017 | 3.8998 | 4.1323 |
| (0.375, 0, 0.5) | 1.9239 | 1.9894 | 2.1016 | 3.7120 | 4.1798 |
| (0.375, −0.25, 0.5) | 1.9198 | 1.9830 | 2.1013 | 3.6297 | 4.3185 |
| (0.375, −0.25, 0.375) | 1.9319 | 1.9713 | 2.1006 | 3.6534 | 4.2304 |
| (0.5, 0, 0.125) | 1.9067 | 2.0018 | 2.1005 | 3.8655 | 4.1537 |
| (0.5, 0.25, −0.25) | 1.8509 | 2.0456 | 2.0994 | 3.8972 | 4.3003 |
| (0.375, −0.25, −0.375) | 1.9092 | 1.9976 | 2.0957 | 3.6077 | 4.4152 |
| (0.375, −0.25, 0.25) | 1.9301 | 1.9715 | 2.0928 | 3.6622 | 4.1979 |
| (0.25, −0.125, −0.125) | 1.9629 | 2.0480 | 2.0915 | 3.2064 | 4.2340 |
| (0.5, 0.125, −0.25) | 1.8851 | 2.0377 | 2.0887 | 3.8885 | 4.2186 |
| (0.375, 0, −0.375) | 1.9177 | 2.0134 | 2.0878 | 3.6993 | 4.2114 |
| (0.375, 0, −0.125) | 1.9135 | 2.0460 | 2.0876 | 3.6718 | 4.3039 |
| (0.5, 0.125, 0.5) | 1.8891 | 2.0205 | 2.0875 | 3.9095 | 4.1468 |
| (0.5, 0, 0.25) | 1.9129 | 2.0053 | 2.0866 | 3.8839 | 4.1307 |
| (0.375, −0.25, −0.25) | 1.9088 | 2.0102 | 2.0844 | 3.5980 | 4.3825 |
| (0.375, −0.25, 0.125) | 1.9159 | 1.9870 | 2.0796 | 3.6479 | 4.2261 |
| (0.5, 0.125, −0.375) | 1.8866 | 2.0413 | 2.0783 | 3.9047 | 4.1800 |
| (0.375, 0, −0.25) | 1.9136 | 2.0410 | 2.0776 | 3.6830 | 4.2576 |

BoltzTraP2 returned 2.2890 eV for the valence band's top and 2.5157 eV for the conduction band's bottom. Their difference is a gap of 0.227 eV, against 0.184 eV in the run that relaxed the cell, which had rVV10 and other settings. A semilocal gap is too narrow, and a hybrid functional widens it by mixing in exact exchange. In separate runs in our DFT code, the dielectric-dependent hybrid of r²SCAN made this state's gap 0.656 eV wider than r²SCAN did, so for transport the two sides were moved that much further apart. That matters only for carriers that heat excites across it, and leaves the masses as they are.

A series can swing between its points, so 40 further k-points beside the edges were calculated and kept out of the fit:

| k | V1 calculated | V1 fitted | C1 calculated | C1 fitted |
| --- | --- | --- | --- | --- |
| (0.004, −0.009, −0.005) | 2.2308 | 2.2308 | 2.5169 | 2.5170 |
| (−0.02, −0.007, 0.014) | 2.2284 | 2.2288 | 2.5297 | 2.5300 |
| (−0.012, 0.024, −0.035) | 2.2301 | 2.2302 | 2.5377 | 2.5377 |
| (−0.051, 0.044, 0.028) | 2.2136 | 2.2146 | 2.5739 | 2.5743 |
| (0.004, −0.009, 0.12) | 2.2303 | 2.2303 | 2.5865 | 2.5864 |
| (−0.02, −0.007, 0.139) | 2.2280 | 2.2285 | 2.6118 | 2.6118 |
| (−0.012, 0.024, 0.09) | 2.2293 | 2.2295 | 2.5476 | 2.5479 |
| (−0.051, 0.044, 0.153) | 2.2127 | 2.2138 | 2.6274 | 2.6277 |
| (0.004, −0.009, 0.245) | 2.2284 | 2.2285 | 2.7571 | 2.7570 |
| (−0.02, −0.007, 0.264) | 2.2263 | 2.2263 | 2.7872 | 2.7874 |
| (−0.012, 0.024, 0.215) | 2.2273 | 2.2274 | 2.6810 | 2.6812 |
| (−0.051, 0.044, 0.278) | 2.2111 | 2.2096 | 2.7811 | 2.7825 |
| (0.004, 0.116, −0.005) | 2.2332 | 2.2333 | 2.7518 | 2.7518 |
| (−0.02, 0.119, 0.014) | 2.2302 | 2.2296 | 2.7239 | 2.7235 |
| (−0.012, 0.149, −0.035) | 2.2345 | 2.2333 | 2.8617 | 2.8617 |
| (−0.051, 0.169, 0.028) | 2.2177 | 2.2109 | 2.8683 | 2.8673 |
| (0.004, 0.116, 0.12) | 2.2296 | 2.2297 | 2.7438 | 2.7437 |
| (−0.02, 0.119, 0.139) | 2.2270 | 2.2263 | 2.7265 | 2.7262 |
| (−0.012, 0.149, 0.09) | 2.2304 | 2.2294 | 2.8173 | 2.8171 |
| (−0.051, 0.169, 0.153) | 2.2144 | 2.2089 | 2.8598 | 2.8587 |
| (0.129, 0.366, −0.005) | 2.2733 | 2.2726 | 3.7381 | 3.7381 |
| (0.105, 0.369, 0.014) | 2.2572 | 2.2628 | 3.7188 | 3.7189 |
| (0.113, 0.399, −0.035) | 2.2689 | 2.2711 | 3.7632 | 3.7631 |
| (0.074, 0.419, 0.028) | 2.2360 | 2.2530 | 3.7579 | 3.7571 |
| (0.129, 0.366, −0.13) | 2.2724 | 2.2717 | 3.7441 | 3.7442 |
| (0.105, 0.369, −0.111) | 2.2566 | 2.2629 | 3.7273 | 3.7279 |
| (0.113, 0.399, −0.16) | 2.2665 | 2.2694 | 3.7663 | 3.7660 |
| (0.074, 0.419, −0.097) | 2.2376 | 2.2539 | 3.7631 | 3.7635 |
| (0.254, 0.366, 0.12) | 2.2714 | 2.2719 | 3.8007 | 3.8010 |
| (0.23, 0.369, 0.139) | 2.2808 | 2.2786 | 3.7899 | 3.7891 |
| (0.238, 0.399, 0.09) | 2.2784 | 2.2771 | 3.7972 | 3.7965 |
| (0.199, 0.419, 0.153) | 2.2883 | 2.2811 | 3.7825 | 3.7812 |
| (0.254, 0.366, 0.245) | 2.2748 | 2.2754 | 3.7898 | 3.7900 |
| (0.23, 0.369, 0.264) | 2.2823 | 2.2789 | 3.7806 | 3.7798 |
| (0.238, 0.399, 0.215) | 2.2803 | 2.2782 | 3.7864 | 3.7859 |
| (0.199, 0.419, 0.278) | 2.2868 | 2.2768 | 3.7744 | 3.7734 |
| (0.254, 0.366, 0.37) | 2.2764 | 2.2771 | 3.7852 | 3.7854 |
| (0.23, 0.369, 0.389) | 2.2831 | 2.2792 | 3.7773 | 3.7764 |
| (0.238, 0.399, 0.34) | 2.2812 | 2.2789 | 3.7796 | 3.7791 |
| (0.199, 0.419, 0.403) | 2.2861 | 2.2751 | 3.7708 | 3.7696 |

Over all the bands, weighted by how near each level is to its edge, the root mean square miss is 6.9 meV. The series overshoots the calculated edges by 11 meV at most.

### Valleys and band edges

A valley is a minimum of a band's distance from the gap. Minima with a barrier of under 15 meV between them count as one valley, which is placed at a point of symmetry if it holds one, and its depth is that of its lowest point. These lie within 0.3 eV of their edge. Copies are those that symmetry makes, less any that are joined in that way, and more copies or bands hold more carriers at the same energy.

| Carriers | k | Depth (eV) | Copies | Bands |
| --- | --- | --- | --- | --- |
| holes | (0.179, 0.417, −0.095) | 0.000 | 2 | 1 |
| holes | (0.119, 0.441, 0.441) | 0.103 | 2 | 1 |
| holes | (0, 0.5, 0) | 0.182 | 1 | 1 |
| holes | (0, 0, 0) | 0.274 | 1 | 1 |
| electrons | (0, 0, 0) | 0.000 | 1 | 1 |

The highest valence band is 0.23 eV wide among the calculated points, and the lowest conduction band 1.40 eV.

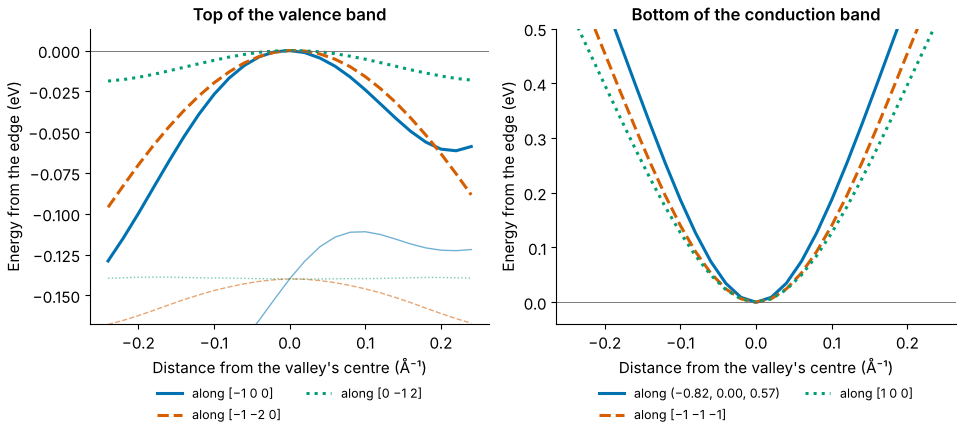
The interpolated bands of Rb2Sr2AsN (S1) near each edge, in r²SCAN, along the three principal axes of that side's conductivity. Thick lines are the band at the edge, and thin ones any of the next three that come into view. The two panels have their own scales.

The band at the holes' edge, in eV from that edge, through k = (0.179, 0.417, −0.095):

| Distance (Å⁻¹) | Along [−1 0 0] | Along [−1 −2 0] | Along [0 −1 2] |
| --- | --- | --- | --- |
| −0.24 | −0.1289 | −0.0960 | −0.0187 |
| −0.22 | −0.1150 | −0.0829 | −0.0178 |
| −0.20 | −0.0999 | −0.0701 | −0.0164 |
| −0.18 | −0.0840 | −0.0581 | −0.0146 |
| −0.16 | −0.0682 | −0.0470 | −0.0125 |
| −0.14 | −0.0530 | −0.0369 | −0.0103 |
| −0.12 | −0.0391 | −0.0278 | −0.0081 |
| −0.10 | −0.0269 | −0.0198 | −0.0060 |
| −0.08 | −0.0169 | −0.0131 | −0.0040 |
| −0.06 | −0.0092 | −0.0076 | −0.0024 |
| −0.04 | −0.0038 | −0.0036 | −0.0011 |
| −0.02 | −0.0008 | −0.0011 | −0.0003 |
| 0.00 | 0.0000 | 0.0000 | 0.0000 |
| 0.02 | −0.0013 | −0.0003 | −0.0002 |
| 0.04 | −0.0046 | −0.0021 | −0.0008 |
| 0.06 | −0.0096 | −0.0053 | −0.0019 |
| 0.08 | −0.0162 | −0.0099 | −0.0035 |
| 0.10 | −0.0241 | −0.0160 | −0.0053 |
| 0.12 | −0.0327 | −0.0233 | −0.0074 |
| 0.14 | −0.0414 | −0.0317 | −0.0096 |
| 0.16 | −0.0495 | −0.0413 | −0.0118 |
| 0.18 | −0.0561 | −0.0518 | −0.0138 |
| 0.20 | −0.0604 | −0.0632 | −0.0156 |
| 0.22 | −0.0614 | −0.0755 | −0.0171 |
| 0.24 | −0.0588 | −0.0884 | −0.0181 |

Its rise is its mean move away from the gap at ±0.04 Å⁻¹, and a parabola has m/mₑ = 3.81 eV Å² × k² over that rise. These masses are the fitted series' at this one point, and the next section's average over all the warm carriers. A rise that is smaller than the fit's miss of 6.9 meV gives only a rough one.

| Along | Rise (meV) | Mass (mₑ) |
| --- | --- | --- |
| [−1 0 0] | 4.20 | 1.5 |
| [−1 −2 0] | 2.85 | 2.1 |
| [0 −1 2] | 0.95 | 6.4 |

The band at the electrons' edge, in eV from that edge, through k = (0, 0, 0):

| Distance (Å⁻¹) | Along (−0.82, 0.00, 0.57) | Along [−1 −1 −1] | Along [1 0 0] |
| --- | --- | --- | --- |
| −0.24 | 0.6946 | 0.5896 | 0.5155 |
| −0.22 | 0.6237 | 0.5232 | 0.4565 |
| −0.20 | 0.5498 | 0.4550 | 0.3973 |
| −0.18 | 0.4746 | 0.3868 | 0.3387 |
| −0.16 | 0.3995 | 0.3198 | 0.2813 |
| −0.14 | 0.3256 | 0.2553 | 0.2262 |
| −0.12 | 0.2542 | 0.1949 | 0.1743 |
| −0.10 | 0.1872 | 0.1401 | 0.1268 |
| −0.08 | 0.1266 | 0.0924 | 0.0848 |
| −0.06 | 0.0748 | 0.0534 | 0.0498 |
| −0.04 | 0.0346 | 0.0243 | 0.0230 |
| −0.02 | 0.0089 | 0.0062 | 0.0060 |
| 0.00 | 0.0000 | 0.0000 | 0.0000 |
| 0.02 | 0.0089 | 0.0062 | 0.0060 |
| 0.04 | 0.0346 | 0.0243 | 0.0230 |
| 0.06 | 0.0748 | 0.0534 | 0.0498 |
| 0.08 | 0.1266 | 0.0924 | 0.0848 |
| 0.10 | 0.1872 | 0.1401 | 0.1268 |
| 0.12 | 0.2542 | 0.1949 | 0.1743 |
| 0.14 | 0.3256 | 0.2553 | 0.2262 |
| 0.16 | 0.3995 | 0.3198 | 0.2813 |
| 0.18 | 0.4746 | 0.3868 | 0.3387 |
| 0.20 | 0.5498 | 0.4550 | 0.3973 |
| 0.22 | 0.6237 | 0.5232 | 0.4565 |
| 0.24 | 0.6946 | 0.5896 | 0.5155 |

Its rises and masses are found in the same way.

| Along | Rise (meV) | Mass (mₑ) |
| --- | --- | --- |
| (−0.82, 0.00, 0.57) | 34.60 | 0.18 |
| [−1 −1 −1] | 24.30 | 0.25 |
| [1 0 0] | 23.00 | 0.27 |

### Effective masses

The mass that counts for conduction averages over every valley and band that the carriers occupy. With one time τ between collisions, σ = ne²τ/m, so the calculated σ/τ and n give the tensor 1/m without any knowledge of τ.

For holes at 300 K, BoltzTraP2 returned these densities and conductivities, with σ/τ in 10¹⁶ S/(m s):

| Fermi level into the band (eV) | Holes per cm³ | xx | xy | xz | yy | yz | zz |
| --- | --- | --- | --- | --- | --- | --- | --- |
| −0.270 | 1.21×10¹⁶ | 0.0091 | 0.0000 | 0.0003 | 0.0131 | 0.0000 | 0.0010 |
| −0.250 | 2.63×10¹⁶ | 0.0197 | 0.0000 | 0.0007 | 0.0284 | 0.0000 | 0.0021 |
| −0.230 | 5.71×10¹⁶ | 0.0428 | 0.0000 | 0.0016 | 0.0615 | 0.0000 | 0.0046 |
| −0.210 | 1.24×10¹⁷ | 0.0927 | 0.0000 | 0.0035 | 0.1334 | 0.0000 | 0.0100 |
| −0.190 | 2.68×10¹⁷ | 0.2010 | 0.0000 | 0.0076 | 0.2891 | 0.0000 | 0.0217 |
| −0.170 | 5.81×10¹⁷ | 0.4355 | 0.0000 | 0.0165 | 0.6264 | 0.0000 | 0.0469 |
| −0.150 | 1.26×10¹⁸ | 0.9432 | 0.0000 | 0.0358 | 1.3570 | 0.0000 | 0.1016 |
| −0.130 | 2.72×10¹⁸ | 2.0413 | −0.0001 | 0.0774 | 2.9374 | 0.0000 | 0.2198 |
| −0.110 | 5.89×10¹⁸ | 4.4094 | −0.0001 | 0.1670 | 6.3484 | −0.0001 | 0.4745 |
| −0.090 | 1.27×10¹⁹ | 9.4869 | −0.0003 | 0.3590 | 13.6736 | −0.0002 | 1.0193 |
| −0.070 | 2.72×10¹⁹ | 20.2394 | −0.0006 | 0.7641 | 29.2405 | −0.0004 | 2.1676 |
| −0.050 | 5.75×10¹⁹ | 42.4343 | −0.0012 | 1.5941 | 61.6180 | −0.0007 | 4.5149 |

Between those rows, the 1.0×10¹⁷ holes per cm³ of a net doping of 10¹⁷ have this σ/τ, in the same unit:

```
    0.074987    -0.000002     0.002843
   -0.000002     0.107861    -0.000001
    0.002843    -0.000001     0.008079
```

Dividing by ne²/mₑ = 0.2818, also in that unit, gives 1/m in 1/mₑ:

```
    0.26611    -0.00001     0.01009
   -0.00001     0.38277     0.00000
    0.01009     0.00000     0.02867
```

Its principal masses are 2.6 along [−1 0 0], 3.8 along [−1 −2 0] and over 30 along [0 1 −2]. The conductivity mass of grains side by side is their harmonic mean, 4.43 mₑ. The Fermi level lies 0.215 eV from the edge, inside the gap, where one parabolic band of free electrons would hold 6.02×10¹⁵ per cm³. The density-of-states mass is therefore (1.00×10¹⁷/6.02×10¹⁵)^(2/3) = 6.51 mₑ.

With four different tenths of the k-points left out of the fit, though never the two at the edges, the conductivity mass is 4.442, 4.444, 4.442 and 4.431. Its largest change, 0.016 mₑ, is taken as the error from the sampling.

For electrons at 300 K, BoltzTraP2 returned these densities and conductivities, with σ/τ in 10¹⁶ S/(m s):

| Fermi level into the band (eV) | Electrons per cm³ | xx | xy | xz | yy | yz | zz |
| --- | --- | --- | --- | --- | --- | --- | --- |
| −0.143 | 1.16×10¹⁶ | 0.1520 | 0.0000 | −0.0230 | 0.1090 | 0.0000 | 0.1352 |
| −0.123 | 2.50×10¹⁶ | 0.3289 | 0.0000 | −0.0498 | 0.2359 | 0.0000 | 0.2925 |
| −0.103 | 5.41×10¹⁶ | 0.7104 | 0.0000 | −0.1075 | 0.5094 | 0.0000 | 0.6318 |
| −0.083 | 1.16×10¹⁷ | 1.5281 | −0.0001 | −0.2312 | 1.0957 | 0.0000 | 1.3592 |
| −0.063 | 2.48×10¹⁷ | 3.2590 | −0.0001 | −0.4928 | 2.3362 | −0.0001 | 2.8990 |
| −0.043 | 5.22×10¹⁷ | 6.8312 | 0.0000 | −1.0319 | 4.8953 | −0.0002 | 6.0782 |
| −0.023 | 1.06×10¹⁸ | 13.8638 | 0.0004 | −2.0903 | 9.9284 | −0.0007 | 12.3425 |
| −0.003 | 2.06×10¹⁸ | 26.6736 | 0.0019 | −4.0068 | 19.0801 | −0.0019 | 23.7693 |
| +0.017 | 3.72×10¹⁸ | 47.6523 | 0.0039 | −7.1112 | 34.0291 | −0.0036 | 42.5254 |
| +0.037 | 6.19×10¹⁸ | 78.2376 | 0.0037 | −11.5539 | 55.7518 | −0.0044 | 69.9451 |
| +0.057 | 9.55×10¹⁸ | 118.4930 | −0.0007 | −17.2438 | 84.2342 | −0.0017 | 106.1270 |
| +0.077 | 1.38×10¹⁹ | 167.5870 | −0.0072 | −23.9514 | 118.8230 | 0.0030 | 150.3360 |
| +0.097 | 1.89×10¹⁹ | 224.4180 | −0.0103 | −31.4317 | 158.6880 | 0.0036 | 201.5990 |
| +0.117 | 2.49×10¹⁹ | 287.9610 | −0.0028 | −39.4710 | 203.0730 | 0.0035 | 259.0230 |
| +0.137 | 3.16×10¹⁹ | 357.3900 | 0.0149 | −47.8959 | 251.3550 | 0.0114 | 321.8540 |
| +0.157 | 3.92×10¹⁹ | 432.0740 | 0.0211 | −56.5804 | 303.0500 | 0.0210 | 389.4650 |

Between those rows, the 1.0×10¹⁷ electrons per cm³ of a net doping of 10¹⁷ have this σ/τ, in the same unit:

```
    1.3135    -0.0001    -0.1987
   -0.0001     0.9418     0.0000
   -0.1987     0.0000     1.1682
```

Dividing by ne²/mₑ = 0.2818, also in that unit, gives 1/m in 1/mₑ:

```
    4.661     0.000    -0.705
    0.000     3.342     0.000
   -0.705     0.000     4.146
```

Its principal masses are 0.19 along (0.82, 0.00, −0.57), 0.27 along [−1 −1 −1] and 0.30 along [−1 0 0]. The conductivity mass of grains side by side is their harmonic mean, 0.247 mₑ. The Fermi level lies 0.087 eV from the edge, inside the gap, where one parabolic band of free electrons would hold 8.69×10¹⁷ per cm³. The density-of-states mass is therefore (1.00×10¹⁷/8.69×10¹⁷)^(2/3) = 0.237 mₑ.

With four different tenths of the k-points left out of the fit, though never the two at the edges, the conductivity mass is 0.2470, 0.2467, 0.2466 and 0.2469. Its largest change, 2.9×10⁻⁴ mₑ, is taken as the error from the sampling. BoltzTraP2's four fits and sums, for both carriers, took 20 s on 4 CPUs (AMD EPYC).

Hotter carriers reach further from the edge, where a band is no longer a parabola and other valleys begin:

| Carriers | T (K) | Lightest | Middle | Heaviest | Conductivity mass | Density-of-states mass |
| --- | --- | --- | --- | --- | --- | --- |
| holes | 300 | 2.61 | 3.75 | over 30 | 4.43 | 6.51 |
| holes | 600 | 3.03 | 6.28 | over 30 | 5.87 | 6.35 |
| holes | 900 | 3.75 | 9.59 | over 30 | 7.64 | 6.26 |
| electrons | 300 | 0.194 | 0.274 | 0.299 | 0.247 | 0.237 |
| electrons | 600 | 0.217 | 0.299 | 0.337 | 0.275 | 0.251 |
| electrons | 900 | 0.243 | 0.328 | 0.377 | 0.305 | 0.267 |

A semilocal gap is too narrow, and that can make light carriers too light. As a check, the levels 0.04 Å⁻¹ to either side of each edge were calculated in r²SCAN and in the hybrid HSE06, both without spin–orbit coupling, though on different meshes, of 6×6×6 and 4×4×4. Bands that meet at an edge are averaged. Between the two edges' k-points the gap is 0.22 eV in r²SCAN and 0.54 eV in HSE06. The two functionals together took 9954 s on 60 CPUs (AMD EPYC).

VASP printed this for the hybrid's density:

```
       N       E                     dE             d eps       ncg     rms          rms(c)
DAV:   1    -0.785240030534E+02   -0.78524E+02   -0.27128E+00  4660   0.902E+00    0.844E+00
DAV:   2    -0.785061315266E+02    0.17872E-01   -0.19500E-01  5260   0.161E+00    0.543E+00
DAV:   3    -0.784580346963E+02    0.48097E-01   -0.10738E-01  5220   0.115E+00    0.237E+00
DAV:   4    -0.784609531964E+02   -0.29185E-02   -0.47267E-02  4640   0.554E-01    0.177E+00
DAV:   5    -0.784584571390E+02    0.24961E-02   -0.41627E-03  5990   0.228E-01    0.105E+00
DAV:   6    -0.784561636818E+02    0.22935E-02   -0.46520E-03  5250   0.237E-01    0.615E-01
DAV:   7    -0.784556823693E+02    0.48131E-03   -0.14720E-03  4840   0.127E-01    0.441E-01
DAV:   8    -0.784552056005E+02    0.47677E-03   -0.15307E-04  4330   0.566E-02    0.323E-01
DAV:   9    -0.784549339986E+02    0.27160E-03   -0.17333E-04  3900   0.472E-02    0.238E-01
DAV:  10    -0.784548250131E+02    0.10899E-03   -0.16534E-04  4160   0.413E-02    0.181E-01
DAV:  11    -0.784547602379E+02    0.64775E-04   -0.31756E-05  3170   0.345E-02    0.135E-01
DAV:  12    -0.784547226296E+02    0.37608E-04   -0.29579E-05  3020   0.302E-02    0.987E-02
DAV:  13    -0.784547042230E+02    0.18407E-04   -0.21578E-05  2890   0.252E-02    0.738E-02
DAV:  14    -0.784546949481E+02    0.92750E-05   -0.14689E-05  2820   0.205E-02    0.568E-02
DAV:  15    -0.784546904221E+02    0.45260E-05   -0.94371E-06  2660   0.187E-02    0.446E-02
DAV:  16    -0.784546886055E+02    0.18166E-05   -0.77764E-06  2630   0.156E-02
   1 F= -.78454689E+02 E0= -.78454689E+02  d E =-.347587E-18
```

The levels in eV are:

| Carriers | Functional | At the edge | +axis 1 | +axis 2 | +axis 3 | −axis 1 | −axis 2 | −axis 3 |
| --- | --- | --- | --- | --- | --- | --- | --- | --- |
| holes | r²SCAN | 2.29280 | 2.28770 | 2.29100 | 2.29240 | 2.28720 | 2.28960 | 2.29220 |
| holes | HSE06 | 1.88610 | 1.88600 | 1.88420 | 1.88560 | 1.87620 | 1.88250 | 1.88530 |
| electrons | r²SCAN | 2.51570 | 2.55030 | 2.53970 | 2.53820 | 2.55030 | 2.53970 | 2.53820 |
| electrons | HSE06 | 2.43050 | 2.46610 | 2.45700 | 2.45430 | 2.46610 | 2.45700 | 2.45430 |

A rise is the mean of the two sides' distances from the edge, and a mass is 3.81 eV Å² × (0.04 Å⁻¹)² over it.

| Carriers | Along | Rise in r²SCAN (meV) | Rise in HSE06 (meV) | Mass in r²SCAN | Mass in HSE06 |
| --- | --- | --- | --- | --- | --- |
| holes | [−1 0 0] | 5.35 | 5.00 | 1.1 | 1.2 |
| holes | [−1 −2 0] | 2.50 | 2.75 | 2.4 | 2.2 |
| holes | [0 −1 2] | 0.50 | 0.65 | 12 | 9.4 |
| electrons | (−0.82, 0.00, 0.57) | 34.60 | 35.60 | 0.18 | 0.17 |
| electrons | [−1 −1 −1] | 24.00 | 26.50 | 0.25 | 0.23 |
| electrons | [1 0 0] | 22.50 | 23.80 | 0.27 | 0.26 |

At the edges HSE06 makes the holes 0.99 times as heavy and the electrons 0.94 times as heavy as r²SCAN does. The mobilities rest on r²SCAN's masses, and where polar phonons rule they go about as the mass to the power −3/2.

### The undoped crystal

A band holds carriers as N = 2(m kT/2πħ²)^(3/2) levels at its edge would, with m the density-of-states mass above. Heat then excites nᵢ = √(N_c N_v) exp(−E_g/2kT) of each kind. The gap is 0.227 + 0.656 = 0.883 eV, with the correction from the dielectric-dependent hybrid of r²SCAN, and is kept at its value for atoms at rest. Hybrids differ in how much exact exchange they mix in, and so in the gap. In the check of the masses above, HSE06 widens it by 0.544 − 0.223 = 0.321 eV. That would multiply nᵢ at 300 K by exp((0.656 − 0.321) eV/2kT), which is about 650, and shows how uncertain nᵢ is.

| T (K) | N_c (per cm³) | N_v (per cm³) | E_g/2kT | nᵢ (per cm³) | Fermi level above the valence top (eV) |
| --- | --- | --- | --- | --- | --- |
| 300 | 2.89×10¹⁸ | 4.17×10²⁰ | 17.07 | 1.34×10¹² | 0.506 |
| 600 | 8.94×10¹⁸ | 1.14×10²¹ | 8.54 | 1.98×10¹⁶ | 0.567 |
| 900 | 1.80×10¹⁹ | 2.04×10²¹ | 5.69 | 6.47×10¹⁷ | 0.625 |

### The Hall effect

With one kind of carrier alone, a Hall measurement gives n/r in place of the carriers' density n. With one time between collisions, the factor r is 1 for a single parabolic band, and departs from it where bands are warped or where light and heavy carriers conduct together. The sums were taken on a mesh of 105×77×45. For each carrier, S is the sum of v²(−∂f/∂E) along an axis, in 1/mₑ, and A is that of the slopes times the band's curvature in the plane of two axes, in 1/mₑ². For a field along axis 3, r₃ = A₁₂/(S₁S₂), and likewise for the others. None is given where the carriers would have to move along an axis with a mass over 3, since they would hop. A time that changes with energy would raise r. The fit and these sums took 20 s on 16 CPUs (AMD EPYC).

For electrons, axes 1, 2 and 3 lie along (−0.82, 0.00, 0.57), [−1 −1 −1] and [1 0 0].

| T (K) | Per cm³ | S₁ | S₂ | S₃ | A₂₃ | A₁₃ | A₁₂ | r₁ | r₂ | r₃ |
| --- | --- | --- | --- | --- | --- | --- | --- | --- | --- | --- |
| 300 | 10¹⁷ | 5.158 | 3.656 | 3.344 | 12.28 | 17.35 | 18.93 | 1.00 | 1.01 | 1.00 |
| 300 | 10¹⁹ | 4.842 | 3.487 | 3.122 | 10.94 | 15.20 | 16.95 | 1.00 | 1.01 | 1.00 |
| 300 | 10²⁰ | 3.617 | 2.780 | 2.322 | 6.484 | 8.436 | 10.08 | 1.00 | 1.00 | 1.00 |
| 600 | 10¹⁷ | 4.606 | 3.351 | 2.971 | 10.10 | 13.93 | 15.64 | 1.01 | 1.02 | 1.01 |
| 600 | 10¹⁹ | 4.425 | 3.250 | 2.850 | 9.397 | 12.84 | 14.58 | 1.01 | 1.02 | 1.01 |
| 600 | 10²⁰ | 3.478 | 2.679 | 2.235 | 6.091 | 7.918 | 9.464 | 1.02 | 1.02 | 1.02 |
| 900 | 10¹⁷ | 4.123 | 3.059 | 2.657 | 8.395 | 11.38 | 13.01 | 1.03 | 1.04 | 1.03 |
| 900 | 10¹⁹ | 4.002 | 2.987 | 2.579 | 7.962 | 10.72 | 12.35 | 1.03 | 1.04 | 1.03 |
| 900 | 10²⁰ | 3.255 | 2.507 | 2.103 | 5.508 | 7.161 | 8.519 | 1.04 | 1.05 | 1.04 |

### Limits

A mass's error bar is its largest change when a tenth of the k-points is left out of the fit. That covers the sampling alone, and not the functional or the model. Spin–orbit coupling is left out of S1, though heavy elements make up much of a band edge in the run that relaxed the cell, so that side's mass is uncertain. No Boltzmann mobility is given. The least direct gap is under 0.5 eV in the r²SCAN+rVV10 run that relaxed the cell, so the lightest mass is probably too small. Whether the crystal can be doped is a question for its defects.
